# Simulated properties of K2TlAgHg2Sb6O18, polymorph S33

The nominal charges in K2TlAgHg2Sb6O18 are K +1, Tl +1, Ag +1, Hg +1, Sb +5 and O -2. A structure search gave the polymorphs and their orderings their names. “The learned potential” is the interatomic potential of that search. Our DFT code, like VASP, is a plane-wave DFT code. These logs supplement a report on the compound, whose other calculations supply the inputs that aren't derived here.

S33, an ordered state, as relaxed in r²SCAN+rVV10 with no U, in fractional coordinates:
P1; a 7.391, b 10.379, c 12.728, α 114.0, β 106.4, γ 90.1
K 0.702 0.848 0.999
K 0.285 0.853 0.997
K 0.931 0.038 0.847
K 0.072 0.199 0.155
Tl 0.692 0.151 0.646
Tl 0.298 0.506 0.363
Ag 0.096 0.201 0.665
Ag 0.875 0.541 0.319
Hg 0.556 0.671 0.236
Hg 0.408 0.431 0.777
Hg 0.752 0.789 0.463
Hg 0.273 0.318 0.543
Sb 0.751 0.382 0.998
Sb 0.918 0.547 0.829
Sb 0.077 0.715 0.164
Sb 0.247 0.377 0.994
Sb 0.092 0.709 0.663
Sb 0.251 0.884 0.497
Sb 0.419 0.047 0.830
Sb 0.584 0.714 0.666
Sb 0.418 0.046 0.329
Sb 0.580 0.214 0.164
Sb 0.754 0.384 0.496
Sb 0.911 0.046 0.331
O 0.499 0.061 0.997
O 0.495 0.453 0.989
O 0.706 0.653 0.794
O 0.298 0.854 0.202
O 0.911 0.862 0.202
O 0.094 0.652 0.792
O 0.867 0.572 0.129
O 0.128 0.437 0.864
O 0.000 0.312 0.998
O 0.998 0.700 0.997
O 0.257 0.571 0.123
O 0.741 0.439 0.866
O 0.836 0.394 0.662
O 0.834 0.783 0.656
O 0.033 0.990 0.466
O 0.632 0.192 0.869
O 0.236 0.188 0.862
O 0.426 0.989 0.460
O 0.210 0.900 0.794
O 0.459 0.769 0.531
O 0.337 0.639 0.661
O 0.345 0.037 0.664
O 0.598 0.904 0.796
O 0.082 0.776 0.537
O 0.165 0.728 0.331
O 0.171 0.126 0.342
O 0.369 0.322 0.125
O 0.966 0.524 0.526
O 0.578 0.526 0.535
O 0.759 0.324 0.130
O 0.542 0.236 0.462
O 0.791 0.105 0.200
O 0.664 0.976 0.331
O 0.657 0.369 0.330
O 0.925 0.237 0.460
O 0.400 0.105 0.197
K has 6 O at 2.56–2.77 Å; Tl has 3 or 5 O at 2.49–2.92 Å; Ag has 6 O at 2.46–2.84 Å; Hg has 1 or 3 O at 2.24–2.61 Å; Sb has 6 O at 1.95–2.05 Å.
By those neighbours, the K polyhedra share corners with one another and form chains; no two Tl share an anion; no two Ag share an anion; no two Hg share an anion; the Sb polyhedra share corners with one another and form a three-dimensional network. All the bonds between cations and anions together form a three-dimensional network.

A calculation below may use another cell or other axes, or relax the structure again.

## Charges and bonding of K2TlAgHg2Sb6O18 in polymorph S33

It is one ordered structure, in space group P1.

Bader's analysis divides space at the surfaces across which the electron density has no gradient, so that each nucleus has a basin. The basins were found in the density of all electrons, rebuilt from the projector-augmented waves, with the weights of Yu and Trinkle in critic2. The smooth valence density was then added up in them, since a grid can't resolve the cusps at the nuclei.

The cell has 60 atoms, and these vectors in Å, which fix the axes x, y and z and all fractional coordinates: a₁ = (7.3914, 0.0015, 0.0015); a₂ = (-0.0125, 10.3788, -0.0027); a₃ = (-3.6046, -5.1753, 11.0561). The density is that of r²SCAN+rVV10 in VASP at 600 eV, on a 3×2×2 mesh of k-points, and is tabulated on a grid of 108×150×192 points.

```
       N       E                     dE             d eps       ncg     rms          rms(c)
DAV:   1    -0.976234748497E+03   -0.97623E+03   -0.15956E+02  7992   0.130E+02    0.197E+01
DAV:   2    -0.970193304131E+03    0.60414E+01   -0.47679E+01  9528   0.603E+01    0.109E+01
DAV:   3    -0.968858236989E+03    0.13351E+01   -0.67388E+00 10656   0.256E+01    0.551E+00
DAV:   4    -0.968923526074E+03   -0.65289E-01   -0.29524E+00 10744   0.117E+01    0.157E+00
DAV:   5    -0.968981686387E+03   -0.58160E-01   -0.69813E-01  9768   0.711E+00    0.143E+00
DAV:   6    -0.968991446600E+03   -0.97602E-02   -0.17983E-01 10840   0.374E+00    0.109E+00
DAV:   7    -0.968993758629E+03   -0.23120E-02   -0.71988E-02  9584   0.292E+00    0.629E-01
DAV:   8    -0.968994510797E+03   -0.75217E-03   -0.20955E-02 10952   0.158E+00    0.324E-01
DAV:   9    -0.968994320812E+03    0.18998E-03   -0.51461E-03 10824   0.635E-01    0.232E-01
DAV:  10    -0.968994513938E+03   -0.19313E-03   -0.22437E-03  9928   0.279E-01    0.241E-01
DAV:  11    -0.968994530396E+03   -0.16458E-04   -0.42742E-04  7784   0.169E-01    0.138E-01
DAV:  12    -0.968994527466E+03    0.29294E-05   -0.15132E-04  6632   0.199E-01
   1 F= -.96899453E+03 E0= -.96899453E+03  d E =-.632430-104
```

This is critic2's table, with the atoms in order of atomic number. Volumes are in bohr³, each of 0.14818 Å³. The last column has the valence electrons in each basin, and the columns cp, ncp and mult, which label the sites, aren't used. Nor are Pop and Lap, the sums of the whole density and its Laplacian, which the cusps spoil.

```
* Integrated atomic properties
# Integrable properties 1 to 4
# Id   cp   ncp   Name  Z   mult     Volume            Pop             Lap          electrons
  1    1    1      O    8   --   9.47825520E+01  9.30370426E+00  3.95025263E+00  7.30494827E+00
  2    2    2      O    8   --   9.80680877E+01  9.23283643E+00 -2.96992369E+00  7.24320062E+00
  3    3    3      O    8   --   9.58156660E+01  9.30201408E+00 -1.78236242E+00  7.29154132E+00
  4    4    4      O    8   --   9.28324435E+01  9.31781835E+00  2.62816584E+00  7.28446138E+00
  5    5    5      O    8   --   9.89871553E+01  9.27357208E+00 -2.81369891E+00  7.29190374E+00
  6    6    6      O    8   --   9.79825482E+01  9.35183771E+00  1.08475238E+01  7.29400452E+00
  7    7    7      O    8   --   9.17884530E+01  9.25515630E+00 -5.78301044E+00  7.25678620E+00
  8    8    8      O    8   --   8.70250394E+01  9.25043663E+00  6.81705222E-01  7.25617134E+00
  9    9    9      O    8   --   9.20914853E+01  9.32451150E+00  1.67599507E+00  7.30716533E+00
  10   10   10     O    8   --   9.91163281E+01  9.29999220E+00  5.57380497E+00  7.30352549E+00
  11   11   11     O    8   --   8.56848054E+01  9.23129859E+00  2.50769343E-01  7.23382477E+00
  12   12   12     O    8   --   8.65255037E+01  9.28458094E+00  7.89658525E+00  7.25527068E+00
  13   13   13     O    8   --   8.62400223E+01  9.30430177E+00  6.65847606E+00  7.27044718E+00
  14   14   14     O    8   --   8.92303474E+01  9.24973778E+00  5.52693080E+00  7.25340684E+00
  15   15   15     O    8   --   8.81958519E+01  9.21898819E+00  1.69449055E-01  7.25648388E+00
  16   16   16     O    8   --   8.98205573E+01  9.27748040E+00  2.64742076E+00  7.28428368E+00
  17   17   17     O    8   --   8.80288892E+01  9.25052658E+00 -9.03221066E-01  7.27983068E+00
  18   18   18     O    8   --   8.51885480E+01  9.28930539E+00  3.61378483E+01  7.27605285E+00
  19   19   19     O    8   --   9.45436995E+01  9.28974072E+00  1.22355597E+00  7.30214996E+00
  20   20   20     O    8   --   8.44983178E+01  9.23458999E+00  1.22711853E+00  7.26398555E+00
  21   21   21     O    8   --   9.37787139E+01  9.26607418E+00 -6.82782863E-01  7.27488188E+00
  22   22   22     O    8   --   8.76574463E+01  9.24280772E+00  7.02396643E+00  7.26795532E+00
  23   23   23     O    8   --   9.52956479E+01  9.26764434E+00 -2.19237299E-01  7.30170915E+00
  24   24   24     O    8   --   8.26103194E+01  9.25555495E+00  5.70902980E+00  7.25586704E+00
  25   25   25     O    8   --   8.59725273E+01  9.26247421E+00  3.48247570E+00  7.27189725E+00
  26   26   26     O    8   --   8.96405014E+01  9.22962886E+00  9.23012068E+00  7.25544402E+00
  27   27   27     O    8   --   9.28679950E+01  9.31355547E+00  8.89387774E-02  7.28632309E+00
  28   28   28     O    8   --   9.12232055E+01  9.22536221E+00 -1.80151366E+01  7.25720883E+00
  29   29   29     O    8   --   8.50899322E+01  9.25268389E+00 -1.08879023E+00  7.27241413E+00
  30   30   30     O    8   --   8.85587494E+01  9.30690633E+00  5.14894915E-01  7.28428897E+00
  31   31   31     O    8   --   8.37402877E+01  9.21778883E+00  1.37677458E-01  7.25732911E+00
  32   32   32     O    8   --   9.64933306E+01  9.27528761E+00  7.99476088E-01  7.30617998E+00
  33   33   33     O    8   --   9.35080872E+01  9.24761595E+00  7.01378475E+00  7.27402019E+00
  34   34   34     O    8   --   8.91043941E+01  9.27886850E+00  2.35531508E+00  7.26612103E+00
  35   35   35     O    8   --   8.43239223E+01  9.23547699E+00 -3.19710487E-01  7.25284522E+00
  36   36   36     O    8   --   9.59726440E+01  9.31159121E+00  3.09183042E+01  7.30425200E+00
  37   37   37     K    19  --   1.37249532E+02  1.81133403E+01  1.77267150E+00  8.14378596E+00
  38   38   38     K    19  --   1.35418782E+02  1.79243209E+01 -2.30334919E+00  8.14680647E+00
  39   39   39     K    19  --   1.29081028E+02  1.76164599E+01 -1.74666155E-01  8.15929454E+00
  40   40   40     K    19  --   1.28430255E+02  1.89164584E+01 -1.54608705E+00  8.16215183E+00
  41   41   41     Ag   47  --   1.21669119E+02  4.47127338E+01  3.12671918E+00  1.83755843E+01
  42   42   42     Ag   47  --   1.21656993E+02  4.47954656E+01  6.49946651E+00  1.83753980E+01
  43   43   43     Sb   51  --   6.06152010E+01  4.63663745E+01 -7.68966519E+00  1.19169555E+01
  44   44   44     Sb   51  --   6.00305237E+01  6.98098422E+01 -2.01558837E+00  1.18963192E+01
  45   45   45     Sb   51  --   6.03768507E+01  4.60744305E+01 -1.93770049E+00  1.19044657E+01
  46   46   46     Sb   51  --   6.05882847E+01  4.63433784E+01 -1.75956638E-01  1.19187570E+01
  47   47   47     Sb   51  --   6.06187670E+01  4.65573538E+01 -1.25828753E+01  1.19134061E+01
  48   48   48     Sb   51  --   6.03888651E+01  4.62969126E+01  1.50431288E-01  1.19136454E+01
  49   49   49     Sb   51  --   6.07803356E+01  4.65892977E+01 -1.39664134E+00  1.19143755E+01
  50   50   50     Sb   51  --   6.05659800E+01  5.23037168E+01 -3.01813916E+00  1.19170556E+01
  51   51   51     Sb   51  --   6.06196517E+01  6.30845298E+01 -9.08217852E+01  1.19186449E+01
  52   52   52     Sb   51  --   6.05063104E+01  4.61707892E+01 -6.08171748E-01  1.19085433E+01
  53   53   53     Sb   51  --   6.05835777E+01  4.59686252E+01 -3.84070062E+00  1.19109635E+01
  54   54   54     Sb   51  --   6.05717466E+01  4.62249711E+01 -1.63533986E+00  1.19109128E+01
  55   55   55     Hg   80  --   1.61675839E+02  7.54555570E+01  2.65171377E+00  1.93987759E+01
  56   56   56     Hg   80  --   1.57939652E+02  7.76587538E+01  4.66363460E+00  1.93518367E+01
  57   57   57     Hg   80  --   1.43057008E+02  7.56514871E+01 -9.74446079E-01  1.92815297E+01
  58   58   58     Hg   80  --   1.47098206E+02  7.29534260E+01 -1.23858222E+00  1.93301038E+01
  59   59   59     Tl   81  --   1.73380245E+02  7.54111713E+01 -6.17354426E+00  1.42137021E+01
  60   60   60     Tl   81  --   1.78108417E+02  7.94853046E+01 -5.23109431E-01  1.42188053E+01
------------------------------------------------------------------------------------------------
  Sum                            5.72329517E+03  1.55421645E+03  8.74211814E-12  5.80000001E+02
```

critic2 took 8.5 s, reading the grids included, with 16 threads (AMD EPYC).

The basins hold 580.000 of the cell's 580 valence electrons, and fill 848.11 of its 848.10 Å³. An atom's charge is the valence count that the calculation gives it, less the electrons N in its basin. Its radius is that of a sphere of the basin's volume.

| Site | Atoms | Fractional position | Valence | N | Charge (e) | Volume (Å³) | Radius (Å) |
| --- | --- | --- | --- | --- | --- | --- | --- |
| K1 | 1 | 0.702 0.848 0.999 | 9 | 8.144 | +0.856 | 20.34 | 1.69 |
| K2 | 1 | 0.285 0.853 0.997 | 9 | 8.147 | +0.853 | 20.07 | 1.69 |
| K3 | 1 | 0.931 0.038 0.847 | 9 | 8.159 | +0.841 | 19.13 | 1.66 |
| K4 | 1 | 0.072 0.199 0.155 | 9 | 8.162 | +0.838 | 19.03 | 1.66 |
| Tl1 | 1 | 0.692 0.151 0.646 | 15 | 14.214 | +0.786 | 25.69 | 1.83 |
| Tl2 | 1 | 0.298 0.506 0.363 | 15 | 14.219 | +0.781 | 26.39 | 1.85 |
| Ag1 | 1 | 0.096 0.201 0.665 | 19 | 18.376 | +0.624 | 18.03 | 1.63 |
| Ag2 | 1 | 0.875 0.541 0.319 | 19 | 18.375 | +0.625 | 18.03 | 1.63 |
| Hg1 | 1 | 0.556 0.671 0.236 | 20 | 19.399 | +0.601 | 23.96 | 1.79 |
| Hg2 | 1 | 0.408 0.431 0.777 | 20 | 19.352 | +0.648 | 23.40 | 1.77 |
| Hg3 | 1 | 0.752 0.789 0.463 | 20 | 19.282 | +0.718 | 21.20 | 1.72 |
| Hg4 | 1 | 0.273 0.318 0.543 | 20 | 19.330 | +0.670 | 21.80 | 1.73 |
| Sb1 | 1 | 0.751 0.382 0.998 | 15 | 11.917 | +3.083 | 8.98 | 1.29 |
| Sb2 | 1 | 0.918 0.547 0.829 | 15 | 11.896 | +3.104 | 8.90 | 1.29 |
| Sb3 | 1 | 0.077 0.715 0.164 | 15 | 11.905 | +3.095 | 8.95 | 1.29 |
| Sb4 | 1 | 0.247 0.377 0.994 | 15 | 11.919 | +3.081 | 8.98 | 1.29 |
| Sb5 | 1 | 0.092 0.709 0.663 | 15 | 11.913 | +3.087 | 8.98 | 1.29 |
| Sb6 | 1 | 0.251 0.884 0.497 | 15 | 11.914 | +3.086 | 8.95 | 1.29 |
| Sb7 | 1 | 0.419 0.047 0.830 | 15 | 11.914 | +3.086 | 9.01 | 1.29 |
| Sb8 | 1 | 0.584 0.714 0.666 | 15 | 11.917 | +3.083 | 8.97 | 1.29 |
| Sb9 | 1 | 0.418 0.046 0.329 | 15 | 11.919 | +3.081 | 8.98 | 1.29 |
| Sb10 | 1 | 0.580 0.214 0.164 | 15 | 11.909 | +3.091 | 8.97 | 1.29 |
| Sb11 | 1 | 0.754 0.384 0.496 | 15 | 11.911 | +3.089 | 8.98 | 1.29 |
| Sb12 | 1 | 0.911 0.046 0.331 | 15 | 11.911 | +3.089 | 8.98 | 1.29 |
| O1 | 1 | 0.499 0.061 0.997 | 6 | 7.305 | -1.305 | 14.05 | 1.50 |
| O2 | 1 | 0.495 0.453 0.989 | 6 | 7.243 | -1.243 | 14.53 | 1.51 |
| O3 | 1 | 0.706 0.653 0.794 | 6 | 7.292 | -1.292 | 14.20 | 1.50 |
| O4 | 1 | 0.298 0.854 0.202 | 6 | 7.285 | -1.285 | 13.76 | 1.49 |
| O5 | 1 | 0.911 0.862 0.202 | 6 | 7.292 | -1.292 | 14.67 | 1.52 |
| O6 | 1 | 0.094 0.652 0.792 | 6 | 7.294 | -1.294 | 14.52 | 1.51 |
| O7 | 1 | 0.867 0.572 0.129 | 6 | 7.257 | -1.257 | 13.60 | 1.48 |
| O8 | 1 | 0.128 0.437 0.864 | 6 | 7.256 | -1.256 | 12.90 | 1.45 |
| O9 | 1 | 0.000 0.312 0.998 | 6 | 7.307 | -1.307 | 13.65 | 1.48 |
| O10 | 1 | 0.998 0.700 0.997 | 6 | 7.303 | -1.303 | 14.69 | 1.52 |
| O11 | 1 | 0.257 0.571 0.123 | 6 | 7.234 | -1.234 | 12.70 | 1.45 |
| O12 | 1 | 0.741 0.439 0.866 | 6 | 7.255 | -1.255 | 12.82 | 1.45 |
| O13 | 1 | 0.836 0.394 0.662 | 6 | 7.270 | -1.270 | 12.78 | 1.45 |
| O14 | 1 | 0.834 0.783 0.656 | 6 | 7.253 | -1.253 | 13.22 | 1.47 |
| O15 | 1 | 0.033 0.990 0.466 | 6 | 7.256 | -1.256 | 13.07 | 1.46 |
| O16 | 1 | 0.632 0.192 0.869 | 6 | 7.284 | -1.284 | 13.31 | 1.47 |
| O17 | 1 | 0.236 0.188 0.862 | 6 | 7.280 | -1.280 | 13.04 | 1.46 |
| O18 | 1 | 0.426 0.989 0.460 | 6 | 7.276 | -1.276 | 12.62 | 1.44 |
| O19 | 1 | 0.210 0.900 0.794 | 6 | 7.302 | -1.302 | 14.01 | 1.50 |
| O20 | 1 | 0.459 0.769 0.531 | 6 | 7.264 | -1.264 | 12.52 | 1.44 |
| O21 | 1 | 0.337 0.639 0.661 | 6 | 7.275 | -1.275 | 13.90 | 1.49 |
| O22 | 1 | 0.345 0.037 0.664 | 6 | 7.268 | -1.268 | 12.99 | 1.46 |
| O23 | 1 | 0.598 0.903 0.796 | 6 | 7.302 | -1.302 | 14.12 | 1.50 |
| O24 | 1 | 0.082 0.776 0.537 | 6 | 7.256 | -1.256 | 12.24 | 1.43 |
| O25 | 1 | 0.165 0.728 0.331 | 6 | 7.272 | -1.272 | 12.74 | 1.45 |
| O26 | 1 | 0.171 0.126 0.342 | 6 | 7.255 | -1.255 | 13.28 | 1.47 |
| O27 | 1 | 0.369 0.322 0.125 | 6 | 7.286 | -1.286 | 13.76 | 1.49 |
| O28 | 1 | 0.966 0.524 0.526 | 6 | 7.257 | -1.257 | 13.52 | 1.48 |
| O29 | 1 | 0.578 0.526 0.535 | 6 | 7.272 | -1.272 | 12.61 | 1.44 |
| O30 | 1 | 0.759 0.324 0.130 | 6 | 7.284 | -1.284 | 13.12 | 1.46 |
| O31 | 1 | 0.542 0.236 0.462 | 6 | 7.257 | -1.257 | 12.41 | 1.44 |
| O32 | 1 | 0.791 0.105 0.200 | 6 | 7.306 | -1.306 | 14.30 | 1.51 |
| O33 | 1 | 0.664 0.976 0.331 | 6 | 7.274 | -1.274 | 13.86 | 1.49 |
| O34 | 1 | 0.657 0.369 0.330 | 6 | 7.266 | -1.266 | 13.20 | 1.47 |
| O35 | 1 | 0.925 0.237 0.460 | 6 | 7.253 | -1.253 | 12.50 | 1.44 |
| O36 | 1 | 0.400 0.105 0.197 | 6 | 7.304 | -1.304 | 14.22 | 1.50 |

For an error bar the charges were found again in r²SCAN with lighter settings: 500 eV, a 2×1×1 mesh, a grid of 90×128×150 points and no rVV10.

```
* Integrated atomic properties
# Integrable properties 1 to 4
# Id   cp   ncp   Name  Z   mult     Volume            Pop             Lap          electrons
  1    1    1      O    8   --   9.39427114E+01  9.30920416E+00  2.98325995E+00  7.29861199E+00
  2    2    2      O    8   --   9.74801158E+01  9.20001118E+00  1.37615988E+00  7.24191262E+00
  3    3    3      O    8   --   9.57966257E+01  9.22778103E+00  4.45988655E-01  7.29402277E+00
  4    4    4      O    8   --   9.28625790E+01  9.25604608E+00  9.69282335E-01  7.28798012E+00
  5    5    5      O    8   --   9.90360314E+01  9.31970458E+00 -2.01212697E+00  7.29579593E+00
  6    6    6      O    8   --   9.78853088E+01  9.22345713E+00  5.32426604E+00  7.29640953E+00
  7    7    7      O    8   --   9.18200696E+01  9.30332832E+00  8.98827384E+00  7.26028268E+00
  8    8    8      O    8   --   8.68551686E+01  9.20455812E+00  4.78671383E-01  7.25742701E+00
  9    9    9      O    8   --   9.20653886E+01  9.37686689E+00 -2.14465128E+00  7.30575944E+00
  10   10   10     O    8   --   9.84757887E+01  9.27220879E+00 -1.55107106E-01  7.29707253E+00
  11   11   11     O    8   --   8.57330939E+01  9.23169164E+00 -2.53450594E+00  7.23724777E+00
  12   12   12     O    8   --   8.63795798E+01  9.29039873E+00 -2.64047641E+00  7.25647344E+00
  13   13   13     O    8   --   8.57194915E+01  9.23856112E+00  6.22113276E-01  7.26377161E+00
  14   14   14     O    8   --   8.91021113E+01  9.26935375E+00 -7.69399595E+00  7.25133089E+00
  15   15   15     O    8   --   8.82295854E+01  9.40564965E+00 -9.66310190E-01  7.25874993E+00
  16   16   16     O    8   --   8.98342253E+01  9.25892199E+00  4.13266572E+00  7.28687456E+00
  17   17   17     O    8   --   8.80021336E+01  9.32597516E+00  1.78319737E+00  7.28211052E+00
  18   18   18     O    8   --   8.51468251E+01  9.23059779E+00 -4.79434043E-02  7.27717478E+00
  19   19   19     O    8   --   9.46390932E+01  9.47511474E+00 -5.95579860E-01  7.30550216E+00
  20   20   20     O    8   --   8.45164313E+01  9.19647596E+00  8.78322287E-01  7.26621080E+00
  21   21   21     O    8   --   9.38712169E+01  9.25110193E+00 -1.98934860E+00  7.27199606E+00
  22   22   22     O    8   --   8.72936913E+01  9.25707116E+00  5.42376186E-01  7.26191653E+00
  23   23   23     O    8   --   9.52979509E+01  9.25930122E+00  3.77753294E-01  7.30379055E+00
  24   24   24     O    8   --   8.25024614E+01  9.20053249E+00 -2.16548545E+00  7.25718544E+00
  25   25   25     O    8   --   8.55050650E+01  9.26282919E+00  4.54470636E+00  7.26506258E+00
  26   26   26     O    8   --   8.95284277E+01  9.27249059E+00 -2.64851327E+00  7.25281432E+00
  27   27   27     O    8   --   9.27931572E+01  9.27202276E+00 -3.08557502E-01  7.28821391E+00
  28   28   28     O    8   --   9.13373468E+01  9.58978805E+00  4.08412071E+00  7.25999658E+00
  29   29   29     O    8   --   8.52095246E+01  9.35505498E+00  5.17031516E-01  7.27558535E+00
  30   30   30     O    8   --   8.84155633E+01  9.23615432E+00  4.60466933E+00  7.28551108E+00
  31   31   31     O    8   --   8.38378930E+01  9.24765273E+00 -5.24765222E-01  7.26046391E+00
  32   32   32     O    8   --   9.64568628E+01  9.28909391E+00  1.44563305E+00  7.30888802E+00
  33   33   33     O    8   --   9.35784072E+01  9.31694931E+00 -2.83136575E+00  7.27111563E+00
  34   34   34     O    8   --   8.87070653E+01  9.26853885E+00  4.09150713E+00  7.25978225E+00
  35   35   35     O    8   --   8.43612857E+01  9.24382741E+00  1.00812719E+00  7.25528519E+00
  36   36   36     O    8   --   9.57970690E+01  9.27267073E+00  4.91644864E+00  7.30545468E+00
  37   37   37     K    19  --   1.37513984E+02  1.75800643E+01  3.27211978E-01  8.14371196E+00
  38   38   38     K    19  --   1.35685873E+02  1.73363888E+01 -1.89133377E-01  8.14716902E+00
  39   39   39     K    19  --   1.29668328E+02  1.90920236E+01 -1.30075486E+00  8.16031239E+00
  40   40   40     K    19  --   1.28556349E+02  1.73373879E+01  1.72233151E-01  8.16256732E+00
  41   41   41     Ag   47  --   1.22102883E+02  4.50686611E+01 -3.13844403E+00  1.83798911E+01
  42   42   42     Ag   47  --   1.22098398E+02  4.47946453E+01 -9.87970793E+00  1.83787715E+01
  43   43   43     Sb   51  --   6.07017063E+01  4.63476634E+01 -4.00972165E+00  1.19172292E+01
  44   44   44     Sb   51  --   6.03336526E+01  4.57924892E+01  5.74854420E-02  1.18980016E+01
  45   45   45     Sb   51  --   6.06000202E+01  4.64256862E+01 -5.50560325E+00  1.19052331E+01
  46   46   46     Sb   51  --   6.06344113E+01  4.67339598E+01  7.42672286E-01  1.19175332E+01
  47   47   47     Sb   51  --   6.07456928E+01  4.55563238E+01 -1.10442545E+00  1.19149336E+01
  48   48   48     Sb   51  --   6.07308799E+01  4.53619313E+01 -2.94126015E-01  1.19160587E+01
  49   49   49     Sb   51  --   6.10380990E+01  4.59780508E+01 -1.83470673E+00  1.19163928E+01
  50   50   50     Sb   51  --   6.06403855E+01  4.54062018E+01  8.95678037E-01  1.19168377E+01
  51   51   51     Sb   51  --   6.07316839E+01  4.56389088E+01 -3.61212278E+00  1.19192512E+01
  52   52   52     Sb   51  --   6.08343810E+01  4.57794957E+01 -2.45069957E-01  1.19104838E+01
  53   53   53     Sb   51  --   6.08336079E+01  4.61231769E+01 -1.18584985E+00  1.19128875E+01
  54   54   54     Sb   51  --   6.06647505E+01  5.06838038E+01  3.43317168E+00  1.19109013E+01
  55   55   55     Hg   80  --   1.61630710E+02  7.47795155E+01 -1.96370745E+00  1.93943395E+01
  56   56   56     Hg   80  --   1.57704944E+02  7.26880610E+01 -3.54221708E+00  1.93461227E+01
  57   57   57     Hg   80  --   1.42955629E+02  7.29684314E+01  2.39971559E+00  1.92769062E+01
  58   58   58     Hg   80  --   1.46915361E+02  7.24215343E+01 -1.32057075E+00  1.93250404E+01
  59   59   59     Tl   81  --   1.73300020E+02  7.64028510E+01  2.42204927E+00  1.42099893E+01
  60   60   60     Tl   81  --   1.77941392E+02  7.39075366E+01  3.59902885E+00  1.42150077E+01
  61    --   --    ??   --  --   1.35237451E-01  1.63042801E-04  1.33360773E-02  1.62601292E-04
  62    --   --    ??   --  --   2.28538458E-01  2.65452854E-04 -4.55290419E-02  2.64675489E-04
  63    --   --    ??   --  --   3.52909270E-01  2.10143747E-04  2.53266585E-01  2.08948932E-04
------------------------------------------------------------------------------------------------
  Sum                            5.72329517E+03  1.49441642E+03  8.46672732E-12  5.79999992E+02
```

critic2 took 5.0 s, reading the grids included, with 16 threads (AMD EPYC).

Then they were found with those settings in the hybrid HSE06.

```
       N       E                     dE             d eps       ncg     rms          rms(c)
DAV:   1    -0.407021144319E+03   -0.40702E+03   -0.76212E+00  2160   0.154E+01    0.177E+00
DAV:   2    -0.407156015313E+03   -0.13487E+00   -0.10769E+00  2416   0.707E+00    0.215E+00
DAV:   3    -0.407168768374E+03   -0.12753E-01   -0.18669E-01  2088   0.251E+00    0.177E+00
DAV:   4    -0.407171644266E+03   -0.28759E-02   -0.69113E-02  1784   0.164E+00    0.143E+00
DAV:   5    -0.407173401533E+03   -0.17573E-02   -0.29552E-02  1544   0.106E+00    0.104E+00
DAV:   6    -0.407173531929E+03   -0.13040E-03   -0.92812E-03  1184   0.840E-01    0.794E-01
DAV:   7    -0.407173105423E+03    0.42651E-03   -0.21540E-03   744   0.638E-01    0.588E-01
DAV:   8    -0.407172840286E+03    0.26514E-03   -0.14772E-03   704   0.604E-01    0.439E-01
DAV:   9    -0.407172715778E+03    0.12451E-03   -0.12602E-03   704   0.541E-01    0.329E-01
DAV:  10    -0.407172679227E+03    0.36551E-04   -0.11328E-03   704   0.545E-01    0.246E-01
DAV:  11    -0.407172696418E+03   -0.17191E-04   -0.10449E-03   704   0.498E-01    0.186E-01
DAV:  12    -0.407172742451E+03   -0.46033E-04   -0.96078E-04   704   0.516E-01    0.140E-01
DAV:  13    -0.407172804571E+03   -0.62120E-04   -0.89659E-04   704   0.462E-01    0.107E-01
DAV:  14    -0.407172871846E+03   -0.67275E-04   -0.81768E-04   704   0.488E-01
   1 F= -.40717287E+03 E0= -.40717287E+03  d E =-.287795E-64
```

```
* Integrated atomic properties
# Integrable properties 1 to 4
# Id   cp   ncp   Name  Z   mult     Volume            Pop             Lap          electrons
  1    1    1      O    8   --   9.39086647E+01  9.31463074E+00  2.93843131E+00  7.30345090E+00
  2    2    2      O    8   --   9.82114025E+01  9.21634605E+00  1.12842805E+00  7.25807872E+00
  3    3    3      O    8   --   9.58960115E+01  9.23470980E+00  4.37680533E-01  7.30053428E+00
  4    4    4      O    8   --   9.30064705E+01  9.26437763E+00  9.36442192E-01  7.29587874E+00
  5    5    5      O    8   --   9.90660610E+01  9.32498969E+00 -2.19124053E+00  7.30076175E+00
  6    6    6      O    8   --   9.79760174E+01  9.22979075E+00  5.41675870E+00  7.30226756E+00
  7    7    7      O    8   --   9.20335582E+01  9.31291214E+00  8.85424709E+00  7.26956546E+00
  8    8    8      O    8   --   8.70793031E+01  9.21542307E+00  1.93274470E-01  7.26798897E+00
  9    9    9      O    8   --   9.20724956E+01  9.38259750E+00 -1.97037805E+00  7.31101382E+00
  10   10   10     O    8   --   9.83797073E+01  9.27800860E+00  9.39429900E-03  7.30234002E+00
  11   11   11     O    8   --   8.60218760E+01  9.24442858E+00 -3.19862843E+00  7.24969369E+00
  12   12   12     O    8   --   8.66791478E+01  9.30306861E+00 -2.16394303E+00  7.26882405E+00
  13   13   13     O    8   --   8.59024133E+01  9.24879040E+00  5.66648122E-01  7.27365065E+00
  14   14   14     O    8   --   8.94257214E+01  9.28321463E+00 -7.93344121E+00  7.26479132E+00
  15   15   15     O    8   --   8.85742429E+01  9.41712607E+00 -1.42844942E+00  7.26999007E+00
  16   16   16     O    8   --   9.00060577E+01  9.26807093E+00  4.37303566E+00  7.29555140E+00
  17   17   17     O    8   --   8.81403882E+01  9.33344644E+00  1.68470718E+00  7.28922387E+00
  18   18   18     O    8   --   8.54405557E+01  9.24177197E+00  1.36710892E-01  7.28798932E+00
  19   19   19     O    8   --   9.45984847E+01  9.48027603E+00 -6.04734833E-01  7.31020646E+00
  20   20   20     O    8   --   8.48448548E+01  9.21096510E+00  7.55340382E-01  7.28030277E+00
  21   21   21     O    8   --   9.41321847E+01  9.26163069E+00 -1.96678098E+00  7.28218124E+00
  22   22   22     O    8   --   8.75226792E+01  9.26734870E+00  6.03779185E-01  7.27186882E+00
  23   23   23     O    8   --   9.52403618E+01  9.26459772E+00  5.02302504E-01  7.30850047E+00
  24   24   24     O    8   --   8.27776919E+01  9.21196999E+00 -1.99096004E+00  7.26826991E+00
  25   25   25     O    8   --   8.57354774E+01  9.27353915E+00  4.88509556E+00  7.27543836E+00
  26   26   26     O    8   --   8.98380752E+01  9.28611961E+00 -3.00579867E+00  7.26604052E+00
  27   27   27     O    8   --   9.29637295E+01  9.28052451E+00 -6.29676504E-01  7.29631390E+00
  28   28   28     O    8   --   9.16634643E+01  9.60017969E+00  3.77312623E+00  7.27023649E+00
  29   29   29     O    8   --   8.54805062E+01  9.36583074E+00  5.87566330E-01  7.28608290E+00
  30   30   30     O    8   --   8.85291544E+01  9.24325653E+00  4.99355744E+00  7.29210043E+00
  31   31   31     O    8   --   8.41741416E+01  9.26210849E+00 -3.34906719E-01  7.27456538E+00
  32   32   32     O    8   --   9.63953588E+01  9.29426568E+00  1.26244454E+00  7.31355188E+00
  33   33   33     O    8   --   9.38038715E+01  9.32711231E+00 -2.63526812E+00  7.28101624E+00
  34   34   34     O    8   --   8.89076699E+01  9.27821057E+00  4.21967133E+00  7.26908864E+00
  35   35   35     O    8   --   8.46256928E+01  9.25504861E+00  1.02069406E+00  7.26624924E+00
  36   36   36     O    8   --   9.57352833E+01  9.27794912E+00  4.99808389E+00  7.31019759E+00
  37   37   37     K    19  --   1.38160699E+02  1.75753880E+01  3.19950919E-01  8.14014110E+00
  38   38   38     K    19  --   1.36361262E+02  1.73318276E+01 -2.03050049E-01  8.14365594E+00
  39   39   39     K    19  --   1.29987204E+02  1.90880751E+01 -1.40864989E+00  8.15692491E+00
  40   40   40     K    19  --   1.28916818E+02  1.73335439E+01  1.75805517E-01  8.15940686E+00
  41   41   41     Ag   47  --   1.21736555E+02  4.50696108E+01 -3.11500906E+00  1.83810665E+01
  42   42   42     Ag   47  --   1.21801400E+02  4.47976965E+01 -9.88371770E+00  1.83820007E+01
  43   43   43     Sb   51  --   6.04822983E+01  4.63368175E+01 -4.69630613E+00  1.19065271E+01
  44   44   44     Sb   51  --   6.01597722E+01  4.57837192E+01  5.34784675E-02  1.18893593E+01
  45   45   45     Sb   51  --   6.04143068E+01  4.64162294E+01 -5.82510201E+00  1.18958773E+01
  46   46   46     Sb   51  --   6.04236996E+01  4.67235103E+01  9.18823017E-01  1.19071806E+01
  47   47   47     Sb   51  --   6.05319869E+01  4.55457912E+01 -1.17968662E+00  1.19046398E+01
  48   48   48     Sb   51  --   6.05257369E+01  4.53520315E+01 -3.05764226E-01  1.19064442E+01
  49   49   49     Sb   51  --   6.08561172E+01  4.59683003E+01 -1.85467404E+00  1.19066399E+01
  50   50   50     Sb   51  --   6.04316387E+01  4.53959912E+01  1.04139707E+00  1.19068978E+01
  51   51   51     Sb   51  --   6.05169811E+01  4.56284479E+01 -3.85555931E+00  1.19090167E+01
  52   52   52     Sb   51  --   6.06576868E+01  4.57699540E+01 -2.90824560E-01  1.19010003E+01
  53   53   53     Sb   51  --   6.06319708E+01  4.61135658E+01 -1.25566873E+00  1.19035198E+01
  54   54   54     Sb   51  --   6.04552672E+01  5.06736251E+01  3.87501694E+00  1.19007053E+01
  55   55   55     Hg   80  --   1.60267357E+02  7.47415875E+01 -1.82182397E+00  1.93576026E+01
  56   56   56     Hg   80  --   1.56353878E+02  7.26505221E+01 -2.47243702E+00  1.93097349E+01
  57   57   57     Hg   80  --   1.41868548E+02  7.29320277E+01  3.22317694E+00  1.92415750E+01
  58   58   58     Hg   80  --   1.45901043E+02  7.23858444E+01 -1.64308513E+00  1.92904957E+01
  59   59   59     Tl   81  --   1.72900797E+02  7.63708273E+01  1.41394456E+00  1.41796879E+01
  60   60   60     Tl   81  --   1.77568856E+02  7.38763493E+01  4.32491174E+00  1.41856512E+01
  61    --   --    ??   --  --   2.32052442E-01  2.36016513E-04 -4.43917394E-02  2.38275272E-04
  62    --   --    ??   --  --   3.62467476E-01  1.90457214E-04  2.86031601E-01  1.96649652E-04
------------------------------------------------------------------------------------------------
  Sum                            5.72329517E+03  1.49441635E+03  8.94534447E-12  5.79999992E+02
```

The error bar is the root of the sum of the squares of the two changes in each element's mean. It covers the settings and the choice between these two functionals, and not the choice of how to divide space.

| Element | First run (e) | Lighter settings (e) | HSE06 (e) | ± |
| --- | --- | --- | --- | --- |
| K | +0.847 | +0.847 | +0.850 | 0.003 |
| Tl | +0.784 | +0.787 | +0.817 | 0.030 |
| Ag | +0.625 | +0.621 | +0.618 | 0.004 |
| Hg | +0.659 | +0.664 | +0.700 | 0.036 |
| Sb | +3.088 | +3.087 | +3.097 | 0.010 |
| O | -1.275 | -1.275 | -1.284 | 0.009 |

Hirshfeld's rule divides space otherwise. It shares the density at each point among the atoms in proportion to their free, neutral densities, and usually gives smaller charges. Here it was applied to the smooth valence density of the first run.

```
* Integrated atomic properties
# Integrable properties 1 to 4
# Id   cp   ncp   Name  Z   mult     Volume            Pop             Lap          electrons
  1    1    1      O    8   --   5.72451833E+01  8.34669842E+00 -2.51139679E+00  6.34051938E+00
  2    2    2      O    8   --   5.88617351E+01  8.32096466E+00 -2.39388780E+00  6.32467779E+00
  3    3    3      O    8   --   5.84076269E+01  8.36322636E+00 -2.43632760E+00  6.34473129E+00
  4    4    4      O    8   --   5.71334273E+01  8.38475646E+00 -2.45144985E+00  6.34391004E+00
  5    5    5      O    8   --   5.95207119E+01  8.33074499E+00 -2.43238915E+00  6.34055619E+00
  6    6    6      O    8   --   5.90196356E+01  8.40706586E+00 -2.42967201E+00  6.34089601E+00
  7    7    7      O    8   --   5.68565387E+01  8.32799216E+00 -2.42170858E+00  6.32187426E+00
  8    8    8      O    8   --   5.44304988E+01  8.31997611E+00 -2.44122853E+00  6.31793093E+00
  9    9    9      O    8   --   5.72135456E+01  8.37717251E+00 -2.47456819E+00  6.35219563E+00
  10   10   10     O    8   --   5.89247833E+01  8.35884141E+00 -2.45425420E+00  6.35516438E+00
  11   11   11     O    8   --   5.38867658E+01  8.30495467E+00 -2.46388601E+00  6.30009844E+00
  12   12   12     O    8   --   5.41776244E+01  8.34832853E+00 -2.46482788E+00  6.31124779E+00
  13   13   13     O    8   --   5.49154081E+01  8.37354950E+00 -2.45194283E+00  6.33131561E+00
  14   14   14     O    8   --   5.60443877E+01  8.32912338E+00 -2.43673532E+00  6.32669489E+00
  15   15   15     O    8   --   5.61560932E+01  8.30079922E+00 -2.38997867E+00  6.33117467E+00
  16   16   16     O    8   --   5.64549599E+01  8.33874063E+00 -2.47641540E+00  6.33777407E+00
  17   17   17     O    8   --   5.51131598E+01  8.30643712E+00 -2.46012048E+00  6.32849393E+00
  18   18   18     O    8   --   5.44745311E+01  8.35322240E+00 -2.44178921E+00  6.33086822E+00
  19   19   19     O    8   --   5.80696551E+01  8.34828172E+00 -2.47144991E+00  6.35348785E+00
  20   20   20     O    8   --   5.40400907E+01  8.30628621E+00 -2.45831351E+00  6.32818036E+00
  21   21   21     O    8   --   5.82114679E+01  8.33521698E+00 -2.40678665E+00  6.33571781E+00
  22   22   22     O    8   --   5.53890418E+01  8.30775292E+00 -2.44403587E+00  6.32519697E+00
  23   23   23     O    8   --   5.80050112E+01  8.31716709E+00 -2.47470223E+00  6.34370581E+00
  24   24   24     O    8   --   5.24671684E+01  8.32061895E+00 -2.46285061E+00  6.31289507E+00
  25   25   25     O    8   --   5.48573803E+01  8.33135750E+00 -2.45328198E+00  6.33258292E+00
  26   26   26     O    8   --   5.62069724E+01  8.30750457E+00 -2.43620236E+00  6.32704886E+00
  27   27   27     O    8   --   5.77570761E+01  8.37272866E+00 -2.45926793E+00  6.33767780E+00
  28   28   28     O    8   --   5.78570538E+01  8.31039946E+00 -2.37833893E+00  6.33477078E+00
  29   29   29     O    8   --   5.44465828E+01  8.31928527E+00 -2.45987067E+00  6.32979537E+00
  30   30   30     O    8   --   5.50407805E+01  8.35672077E+00 -2.46942361E+00  6.32671535E+00
  31   31   31     O    8   --   5.36732929E+01  8.29215180E+00 -2.46364993E+00  6.32433497E+00
  32   32   32     O    8   --   5.84804950E+01  8.32930107E+00 -2.46890760E+00  6.35303559E+00
  33   33   33     O    8   --   5.77994266E+01  8.31660786E+00 -2.40523950E+00  6.33470466E+00
  34   34   34     O    8   --   5.59231599E+01  8.34379440E+00 -2.43919434E+00  6.32332535E+00
  35   35   35     O    8   --   5.34771755E+01  8.30688472E+00 -2.44815895E+00  6.31622796E+00
  36   36   36     O    8   --   5.80642081E+01  8.35851482E+00 -2.47173371E+00  6.34367073E+00
  37   37   37     K    19  --   1.85649151E+02  1.86968193E+01  2.00013540E+00  8.71906785E+00
  38   38   38     K    19  --   1.83112031E+02  1.85072902E+01  2.00341211E+00  8.72153059E+00
  39   39   39     K    19  --   1.67977319E+02  1.82186545E+01  2.02507224E+00  8.75036418E+00
  40   40   40     K    19  --   1.68351276E+02  1.95203095E+01  2.02081012E+00  8.75467353E+00
  41   41   41     Ag   47  --   1.38496341E+02  4.50638131E+01  8.60067010E-01  1.87224428E+01
  42   42   42     Ag   47  --   1.39340366E+02  4.51474662E+01  8.63451724E-01  1.87236071E+01
  43   43   43     Sb   51  --   1.39132562E+02  4.87566679E+01  6.00899567E+00  1.43323730E+01
  44   44   44     Sb   51  --   1.41186331E+02  7.22154500E+01  6.01574159E+00  1.43276928E+01
  45   45   45     Sb   51  --   1.41501983E+02  4.84722909E+01  6.04625523E+00  1.43279199E+01
  46   46   46     Sb   51  --   1.38654984E+02  4.87337708E+01  6.00991603E+00  1.43344240E+01
  47   47   47     Sb   51  --   1.40436201E+02  4.89540220E+01  6.02685928E+00  1.43352628E+01
  48   48   48     Sb   51  --   1.36125063E+02  4.87088276E+01  6.10308740E+00  1.43487412E+01
  49   49   49     Sb   51  --   1.39602268E+02  4.89637273E+01  5.91116288E+00  1.43155469E+01
  50   50   50     Sb   51  --   1.38868312E+02  5.46981144E+01  5.99455968E+00  1.43363056E+01
  51   51   51     Sb   51  --   1.38265473E+02  6.54783512E+01  5.96322234E+00  1.43373763E+01
  52   52   52     Sb   51  --   1.40352775E+02  4.85488080E+01  5.92191764E+00  1.43134628E+01
  53   53   53     Sb   51  --   1.38024200E+02  4.83789935E+01  6.10963417E+00  1.43447275E+01
  54   54   54     Sb   51  --   1.41067379E+02  4.86222274E+01  6.02462162E+00  1.43334078E+01
  55   55   55     Hg   80  --   1.67467135E+02  7.56373001E+01  5.83817415E-01  1.95818379E+01
  56   56   56     Hg   80  --   1.64990099E+02  7.78764344E+01  6.71251440E-01  1.95708107E+01
  57   57   57     Hg   80  --   1.55194230E+02  7.59396936E+01  8.18591781E-01  1.95710294E+01
  58   58   58     Hg   80  --   1.57430820E+02  7.32030390E+01  7.38918519E-01  1.95807557E+01
  59   59   59     Tl   81  --   1.94531349E+02  7.58683665E+01  1.71393453E+00  1.46791096E+01
  60   60   60     Tl   81  --   1.98934869E+02  7.99328451E+01  1.66855095E+00  1.46743331E+01
------------------------------------------------------------------------------------------------
  Sum                            5.72329517E+03  1.55421645E+03  1.35769529E-09  5.80000001E+02
```

critic2 took 22.7 s, reading the grids included, with 16 threads (AMD EPYC).

| Element | Valence | Mean N | Hirshfeld charge (e) | Bader charge (e) |
| --- | --- | --- | --- | --- |
| K | 9 | 8.736 | +0.264 | +0.847 |
| Tl | 15 | 14.677 | +0.323 | +0.784 |
| Ag | 19 | 18.723 | +0.277 | +0.625 |
| Hg | 20 | 19.576 | +0.424 | +0.659 |
| Sb | 15 | 14.332 | +0.668 | +3.088 |
| O | 6 | 6.332 | -0.332 | -1.275 |

The nominal charges are oxidation states that were assumed with the composition, and not calculated, so they need not be this structure's. Against them the mean Bader charges are K +0.85 for +1 (85%), Tl +0.78 for +1 (78%), Ag +0.62 for +1 (62%), Hg +0.66 for +1 (66%), Sb +3.09 for +5 (62%) and O -1.27 for -2 (64%).

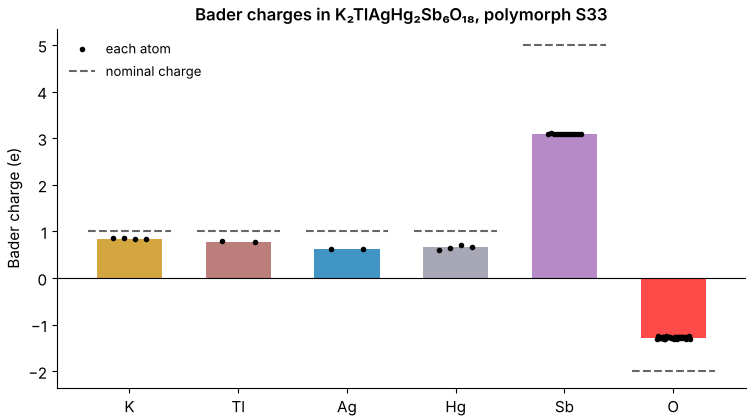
The Bader charge of each atom (dots) and each element's mean (bars), with the assumed nominal charges (dashed).

Neighbours are pairs with no third atom in the sphere that they span, and within 1.2 times either atom's nearest distance, with each distance scaled by the two covalent radii. A contact with under a fifth of the density of the densest one between the same elements is left out, as is one whose line dips twice. Along each pair's straight line the density of all electrons was interpolated, and its least value found. That lies close to the bond critical point of an unbent bond. It is low where closed shells touch, and higher where electrons are shared. Its place divides the distance into two radii.

| Pair | Distance (Å) | In the cell | Least density (e/Å³) | First radius (Å) | Second radius (Å) |
| --- | --- | --- | --- | --- | --- |
| Sb3–O5 | 1.950 | 1 | 0.887 | 0.99 | 0.96 |
| Sb12–O5 | 1.950 | 1 | 0.884 | 0.99 | 0.96 |
| Sb5–O6 | 1.952 | 1 | 0.884 | 1.00 | 0.96 |
| Sb5–O21 | 1.956 | 1 | 0.876 | 1.00 | 0.96 |
| Sb12–O33 | 1.958 | 1 | 0.875 | 1.00 | 0.96 |
| Sb9–O33 | 1.960 | 1 | 0.868 | 1.00 | 0.96 |
| Sb2–O6 | 1.962 | 1 | 0.867 | 1.00 | 0.96 |
| Sb6–O18 | 1.962 | 1 | 0.870 | 1.00 | 0.96 |
| Sb8–O3 | 1.962 | 1 | 0.866 | 1.00 | 0.96 |
| Sb8–O21 | 1.964 | 1 | 0.859 | 1.00 | 0.96 |
| Sb4–O27 | 1.967 | 1 | 0.855 | 1.00 | 0.96 |
| Sb11–O29 | 1.968 | 1 | 0.855 | 1.00 | 0.96 |
| Sb2–O3 | 1.969 | 1 | 0.855 | 1.00 | 0.96 |
| Sb8–O23 | 1.969 | 1 | 0.851 | 1.02 | 0.95 |
| Sb9–O36 | 1.969 | 1 | 0.856 | 1.00 | 0.96 |
| Sb6–O24 | 1.971 | 1 | 0.844 | 1.01 | 0.97 |
| Sb4–O9 | 1.973 | 1 | 0.848 | 1.01 | 0.97 |
| Sb11–O35 | 1.973 | 1 | 0.838 | 1.01 | 0.97 |
| Sb3–O7 | 1.974 | 1 | 0.845 | 1.01 | 0.97 |
| Sb4–O8 | 1.974 | 1 | 0.847 | 1.01 | 0.97 |
| Sb12–O35 | 1.974 | 1 | 0.847 | 1.01 | 0.97 |
| Sb1–O7 | 1.977 | 1 | 0.842 | 1.01 | 0.97 |
| Sb1–O30 | 1.977 | 1 | 0.839 | 1.01 | 0.97 |
| Sb8–O29 | 1.977 | 1 | 0.836 | 1.03 | 0.95 |
| Sb9–O4 | 1.978 | 1 | 0.838 | 1.01 | 0.97 |
| Sb9–O18 | 1.978 | 1 | 0.836 | 1.01 | 0.97 |
| Sb10–O1 | 1.978 | 1 | 0.840 | 1.01 | 0.97 |
| Sb1–O9 | 1.979 | 1 | 0.835 | 1.01 | 0.97 |
| Sb7–O1 | 1.979 | 1 | 0.835 | 1.01 | 0.97 |
| Sb1–O16 | 1.980 | 1 | 0.834 | 1.01 | 0.97 |
| Sb2–O13 | 1.980 | 1 | 0.834 | 1.01 | 0.97 |
| Sb11–O13 | 1.980 | 1 | 0.833 | 1.01 | 0.97 |
| Sb11–O34 | 1.980 | 1 | 0.838 | 1.01 | 0.97 |
| Sb2–O8 | 1.981 | 1 | 0.831 | 1.01 | 0.97 |
| Sb5–O24 | 1.981 | 1 | 0.828 | 1.01 | 0.97 |
| Sb6–O22 | 1.982 | 1 | 0.833 | 1.01 | 0.97 |
| Sb10–O34 | 1.982 | 1 | 0.835 | 1.01 | 0.97 |
| Sb11–O28 | 1.982 | 1 | 0.835 | 1.01 | 0.97 |
| Sb4–O17 | 1.983 | 1 | 0.833 | 1.01 | 0.97 |
| Sb7–O23 | 1.984 | 1 | 0.826 | 1.01 | 0.97 |
| Sb7–O16 | 1.984 | 1 | 0.828 | 1.01 | 0.97 |
| Sb3–O10 | 1.985 | 1 | 0.827 | 1.01 | 0.97 |
| Sb3–O25 | 1.985 | 1 | 0.829 | 1.01 | 0.97 |
| Sb7–O19 | 1.985 | 1 | 0.822 | 1.01 | 0.97 |
| Sb10–O27 | 1.985 | 1 | 0.821 | 1.01 | 0.97 |
| Sb1–O12 | 1.986 | 1 | 0.826 | 1.01 | 0.97 |
| Sb6–O25 | 1.987 | 1 | 0.821 | 1.01 | 0.97 |
| Sb7–O22 | 1.987 | 1 | 0.822 | 1.01 | 0.97 |
| Sb5–O19 | 1.988 | 1 | 0.822 | 1.01 | 0.97 |
| Sb10–O32 | 1.988 | 1 | 0.817 | 1.01 | 0.97 |
| Sb10–O36 | 1.988 | 1 | 0.818 | 1.01 | 0.97 |
| Sb3–O4 | 1.989 | 1 | 0.814 | 1.01 | 0.97 |
| Sb2–O12 | 1.990 | 1 | 0.808 | 1.01 | 0.98 |
| Sb12–O32 | 1.990 | 1 | 0.815 | 1.01 | 0.98 |
| Sb5–O28 | 1.991 | 1 | 0.821 | 1.02 | 0.98 |
| Sb10–O30 | 1.991 | 1 | 0.815 | 1.02 | 0.98 |
| Sb2–O10 | 1.993 | 1 | 0.805 | 1.02 | 0.98 |
| Sb6–O15 | 1.993 | 1 | 0.815 | 1.02 | 0.98 |
| Sb7–O17 | 1.995 | 1 | 0.802 | 1.02 | 0.98 |
| Sb4–O11 | 1.999 | 1 | 0.797 | 1.02 | 0.98 |
| Sb9–O31 | 2.004 | 1 | 0.792 | 1.02 | 0.98 |
| Sb12–O15 | 2.004 | 1 | 0.795 | 1.02 | 0.98 |
| Sb6–O20 | 2.007 | 1 | 0.783 | 1.02 | 0.98 |
| Sb8–O20 | 2.008 | 1 | 0.783 | 1.02 | 0.98 |
| Sb3–O11 | 2.011 | 1 | 0.777 | 1.03 | 0.99 |
| Sb11–O31 | 2.014 | 1 | 0.774 | 1.03 | 0.99 |
| Sb4–O2 | 2.020 | 1 | 0.770 | 1.03 | 0.99 |
| Sb1–O2 | 2.022 | 1 | 0.760 | 1.03 | 0.99 |
| Sb9–O26 | 2.026 | 1 | 0.760 | 1.03 | 0.99 |
| Sb8–O14 | 2.033 | 1 | 0.740 | 1.04 | 1.00 |
| Sb12–O26 | 2.042 | 1 | 0.731 | 1.04 | 1.00 |
| Sb5–O14 | 2.050 | 1 | 0.723 | 1.05 | 1.00 |
| Hg1–O11 | 2.237 | 1 | 0.504 | 1.19 | 1.05 |
| Hg1–Hg3 | 2.590 | 1 | 0.499 | 1.29 | 1.29 |
| Hg2–Hg4 | 2.597 | 1 | 0.494 | 1.30 | 1.30 |
| Ag2–O30 | 2.456 | 1 | 0.265 | 1.28 | 1.18 |
| Ag2–O34 | 2.475 | 1 | 0.255 | 1.29 | 1.19 |
| Ag1–O17 | 2.485 | 1 | 0.250 | 1.29 | 1.19 |
| Ag1–O15 | 2.502 | 1 | 0.241 | 1.30 | 1.20 |
| Ag1–O22 | 2.513 | 1 | 0.236 | 1.31 | 1.21 |
| Ag2–O7 | 2.544 | 1 | 0.220 | 1.32 | 1.22 |
| Ag2–Hg3 | 2.816 | 1 | 0.257 | 1.38 | 1.44 |
| Ag2–Hg1 | 2.872 | 1 | 0.241 | 1.38 | 1.49 |
| Ag1–Hg4 | 2.881 | 1 | 0.226 | 1.38 | 1.50 |
| Ag1–Hg2 | 2.903 | 1 | 0.220 | 1.39 | 1.51 |
| Tl1–Ag1 | 2.957 | 1 | 0.198 | 1.54 | 1.42 |
| Tl2–Ag2 | 3.064 | 1 | 0.159 | 1.59 | 1.47 |
| K1–O5 | 2.561 | 1 | 0.169 | 1.31 | 1.25 |
| K2–O6 | 2.570 | 1 | 0.166 | 1.31 | 1.26 |
| K1–O3 | 2.578 | 1 | 0.164 | 1.31 | 1.26 |
| K2–O4 | 2.588 | 1 | 0.161 | 1.32 | 1.27 |
| K4–O32 | 2.590 | 1 | 0.162 | 1.32 | 1.27 |
| K3–O23 | 2.601 | 1 | 0.157 | 1.33 | 1.27 |
| K3–O19 | 2.604 | 1 | 0.157 | 1.33 | 1.28 |
| K4–O36 | 2.611 | 1 | 0.153 | 1.33 | 1.28 |
| K4–O9 | 2.641 | 1 | 0.144 | 1.35 | 1.29 |
| K2–O10 | 2.646 | 1 | 0.143 | 1.35 | 1.30 |
| K3–O9 | 2.654 | 1 | 0.140 | 1.35 | 1.30 |
| K3–O17 | 2.661 | 1 | 0.137 | 1.36 | 1.30 |
| K4–O30 | 2.664 | 1 | 0.136 | 1.36 | 1.31 |
| K1–O10 | 2.670 | 1 | 0.135 | 1.36 | 1.31 |
| K2–O1 | 2.677 | 1 | 0.134 | 1.37 | 1.31 |
| K3–O14 | 2.681 | 1 | 0.131 | 1.37 | 1.31 |
| K1–O1 | 2.682 | 1 | 0.132 | 1.37 | 1.31 |
| K4–O26 | 2.688 | 1 | 0.129 | 1.37 | 1.32 |
| K2–O19 | 2.721 | 1 | 0.121 | 1.39 | 1.33 |
| K2–O36 | 2.726 | 1 | 0.119 | 1.39 | 1.34 |
| K4–O27 | 2.730 | 1 | 0.118 | 1.39 | 1.34 |
| K3–O16 | 2.734 | 1 | 0.117 | 1.39 | 1.34 |
| K1–O32 | 2.760 | 1 | 0.111 | 1.41 | 1.35 |
| K1–O23 | 2.766 | 1 | 0.109 | 1.41 | 1.36 |
| K4–Tl2 | 3.253 | 1 | 0.080 | 1.50 | 1.76 |
| K3–Tl1 | 3.302 | 1 | 0.071 | 1.52 | 1.78 |
| K1–K2 | 3.079 | 1 | 0.055 | 1.54 | 1.54 |
| K3–K4 | 3.408 | 1 | 0.027 | 1.70 | 1.70 |

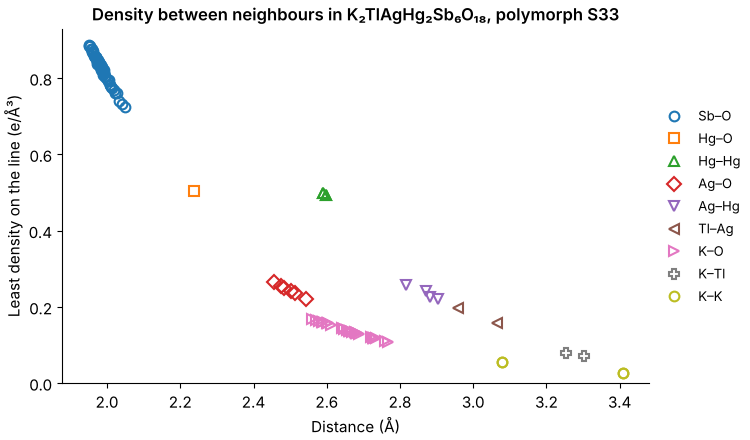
The least electron density on the straight line between each pair of neighbours, against their distance.

This is the density in e/Å³ along the densest contact of each pair of elements, against the share of the way from the first atom to the second.

| Share | Sb–O, 1.95 Å | Hg–O, 2.24 Å | Hg–Hg, 2.59 Å | Ag–O, 2.46 Å | Ag–Hg, 2.82 Å | Tl–Ag, 2.96 Å | K–O, 2.56 Å | K–Tl, 3.25 Å | K–K, 3.08 Å |
| --- | --- | --- | --- | --- | --- | --- | --- | --- | --- |
| 0.15 | 38.4 | 48.3 | 27.6 | 19 | 15.5 | 18.9 | 5.32 | 3.92 | 4.17 |
| 0.20 | 25.1 | 18.2 | 11.9 | 11.8 | 7.91 | 7.79 | 3.71 | 2.33 | 2.69 |
| 0.25 | 13.8 | 9.42 | 5.42 | 5.88 | 3.35 | 3.11 | 2.42 | 1.12 | 1.4 |
| 0.30 | 6.56 | 4.72 | 2.49 | 2.69 | 1.44 | 1.35 | 1.37 | 0.491 | 0.66 |
| 0.35 | 3.08 | 2.35 | 1.27 | 1.25 | 0.686 | 0.672 | 0.726 | 0.217 | 0.3 |
| 0.40 | 1.61 | 1.24 | 0.766 | 0.628 | 0.385 | 0.382 | 0.384 | 0.111 | 0.139 |
| 0.45 | 1.05 | 0.735 | 0.557 | 0.362 | 0.275 | 0.251 | 0.223 | 0.0808 | 0.0733 |
| 0.50 | 0.891 | 0.536 | 0.499 | 0.272 | 0.259 | 0.201 | 0.17 | 0.0928 | 0.0554 |
| 0.55 | 0.94 | 0.512 | 0.551 | 0.282 | 0.316 | 0.212 | 0.192 | 0.14 | 0.0731 |
| 0.60 | 1.17 | 0.626 | 0.756 | 0.379 | 0.478 | 0.296 | 0.286 | 0.238 | 0.139 |
| 0.65 | 1.58 | 0.905 | 1.26 | 0.596 | 0.851 | 0.532 | 0.483 | 0.438 | 0.299 |
| 0.70 | 2.22 | 1.43 | 2.49 | 1.03 | 1.73 | 1.14 | 0.873 | 0.882 | 0.659 |
| 0.75 | 3.21 | 2.33 | 5.45 | 1.82 | 3.89 | 2.7 | 1.62 | 2.04 | 1.4 |
| 0.80 | 4.56 | 3.79 | 11.9 | 3.21 | 9.09 | 6.69 | 2.96 | 5.39 | 2.69 |
| 0.85 | 6.25 | 5.78 | 27.6 | 5.36 | 21.1 | 14.2 | 5.14 | 14.5 | 4.17 |

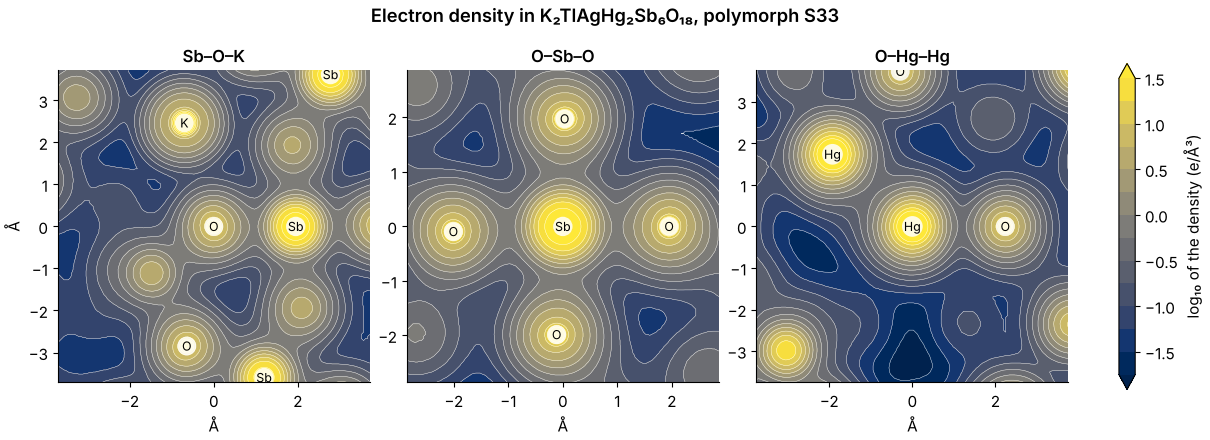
The density of all electrons in planes through Sb–O–K, O–Sb–O and O–Hg–Hg, with contours a quarter of a decade apart. Atoms within 0.35 Å of a plane are labelled.

The electron localisation function, ELF, is near 1 where electrons pair, 0.5 in a uniform gas, and near 0 between closed shells. It was found from the smooth valence orbitals on a grid of 48×64×80 points, so it is only qualitative near a nucleus, and means nothing inside the cores. These are its values along the same lines.

| Share | Sb–O | Hg–O | Hg–Hg | Ag–O | Ag–Hg | Tl–Ag | K–O | K–Tl | K–K |
| --- | --- | --- | --- | --- | --- | --- | --- | --- | --- |
| 0.25 | 0.05 | 0.60 | 0.53 | 0.61 | 0.55 | 0.22 | 0.87 | 0.85 | 0.86 |
| 0.30 | 0.12 | 0.54 | 0.44 | 0.52 | 0.42 | 0.37 | 0.85 | 0.73 | 0.82 |
| 0.35 | 0.20 | 0.44 | 0.35 | 0.38 | 0.28 | 0.43 | 0.75 | 0.36 | 0.65 |
| 0.40 | 0.27 | 0.31 | 0.30 | 0.22 | 0.18 | 0.37 | 0.42 | 0.07 | 0.29 |
| 0.45 | 0.31 | 0.19 | 0.29 | 0.11 | 0.14 | 0.26 | 0.11 | 0.04 | 0.03 |
| 0.50 | 0.37 | 0.14 | 0.30 | 0.07 | 0.15 | 0.15 | 0.05 | 0.10 | 0.01 |
| 0.55 | 0.51 | 0.20 | 0.28 | 0.13 | 0.22 | 0.12 | 0.10 | 0.33 | 0.04 |
| 0.60 | 0.67 | 0.42 | 0.28 | 0.37 | 0.28 | 0.17 | 0.40 | 0.45 | 0.28 |
| 0.65 | 0.78 | 0.69 | 0.35 | 0.68 | 0.36 | 0.26 | 0.72 | 0.47 | 0.66 |
| 0.70 | 0.81 | 0.82 | 0.44 | 0.83 | 0.44 | 0.39 | 0.84 | 0.45 | 0.81 |
| 0.75 | 0.78 | 0.84 | 0.53 | 0.87 | 0.53 | 0.53 | 0.88 | 0.32 | 0.87 |

| Pair | Mean ELF where the density is least |
| --- | --- |
| Sb–O | 0.39 |
| Hg–O | 0.16 |
| Hg–Hg | 0.30 |
| Ag–O | 0.08 |
| Ag–Hg | 0.14 |
| Tl–Ag | 0.12 |
| K–O | 0.04 |
| K–Tl | 0.04 |
| K–K | 0.01 |

Its maxima above 0.6 that lie over 0.45 Å from every nucleus mark bonding pairs, lone pairs, or the closed outer shell of an anion or a cation. One this close to a heavy atom can lie inside its core. In a void with almost no density the function is unreliable. Those over 0.5 Å beyond the nearest atom's covalent radius aren't listed. This is the highest beside each site.

| Nearest site | ELF | Fractional position | Distance (Å) | Next nearest | Its distance (Å) |
| --- | --- | --- | --- | --- | --- |
| K1 | 0.99 | 0.979 0.922 0.988 | 2.24 | O10 | 2.35 |
| O14 | 0.89 | 0.854 0.844 0.688 | 0.58 | K3 | 2.12 |
| O26 | 0.89 | 0.146 0.156 0.312 | 0.57 | K4 | 2.15 |
| O2 | 0.88 | 0.500 0.516 0.012 | 0.59 | Sb4 | 2.25 |
| O17 | 0.88 | 0.167 0.156 0.862 | 0.61 | K3 | 2.05 |
| O30 | 0.88 | 0.833 0.297 0.138 | 0.62 | K4 | 2.04 |
| O3 | 0.88 | 0.708 0.703 0.838 | 0.58 | K1 | 2.00 |
| O28 | 0.88 | 0.021 0.484 0.512 | 0.58 | Sb11 | 2.15 |
| O5 | 0.88 | 0.833 0.844 0.162 | 0.61 | K1 | 2.06 |
| O6 | 0.88 | 0.125 0.703 0.838 | 0.58 | K2 | 2.00 |
| O34 | 0.88 | 0.583 0.391 0.325 | 0.58 | Sb10 | 2.12 |
| O4 | 0.88 | 0.333 0.844 0.162 | 0.61 | K2 | 2.08 |
| O23 | 0.88 | 0.667 0.938 0.800 | 0.60 | K3 | 2.02 |
| O22 | 0.88 | 0.417 0.062 0.662 | 0.60 | Sb6 | 2.17 |
| O32 | 0.88 | 0.854 0.125 0.188 | 0.59 | K4 | 2.00 |
| O36 | 0.88 | 0.333 0.141 0.200 | 0.62 | K4 | 2.02 |
| O1 | 0.88 | 0.458 0.016 0.000 | 0.58 | K2 | 2.10 |
| O33 | 0.88 | 0.646 0.922 0.288 | 0.59 | Sb12 | 2.14 |
| O7 | 0.88 | 0.812 0.609 0.125 | 0.57 | Sb3 | 2.07 |
| O21 | 0.88 | 0.312 0.578 0.625 | 0.60 | Sb5 | 2.16 |
| O12 | 0.88 | 0.729 0.375 0.825 | 0.64 | Sb1 | 2.14 |
| K2 | 0.88 | 0.208 0.891 0.000 | 0.69 | O10 | 2.49 |
| O19 | 0.88 | 0.146 0.938 0.800 | 0.62 | K3 | 2.00 |
| O9 | 0.88 | 0.979 0.250 0.962 | 0.60 | K3 | 2.05 |
| O24 | 0.88 | 0.083 0.719 0.500 | 0.59 | Sb5 | 2.11 |
| O10 | 0.88 | 0.062 0.734 0.000 | 0.57 | K2 | 2.07 |
| O27 | 0.88 | 0.312 0.312 0.150 | 0.62 | K4 | 2.16 |
| O11 | 0.88 | 0.271 0.547 0.162 | 0.63 | Sb4 | 2.11 |
| O16 | 0.88 | 0.688 0.156 0.850 | 0.58 | K3 | 2.18 |
| O15 | 0.88 | 0.979 0.953 0.475 | 0.61 | Sb6 | 2.12 |
| K3 | 0.88 | 0.958 0.031 0.800 | 0.66 | O19 | 2.31 |
| O31 | 0.88 | 0.583 0.219 0.500 | 0.59 | Sb11 | 2.15 |
| O35 | 0.88 | 0.938 0.219 0.500 | 0.60 | Sb12 | 2.12 |
| K4 | 0.88 | 0.021 0.250 0.175 | 0.66 | O30 | 2.10 |
| O13 | 0.88 | 0.896 0.359 0.662 | 0.57 | Sb2 | 2.18 |
| O29 | 0.88 | 0.521 0.484 0.538 | 0.62 | Sb11 | 2.10 |
| O18 | 0.88 | 0.500 0.969 0.475 | 0.59 | Sb6 | 2.18 |
| O25 | 0.87 | 0.104 0.688 0.325 | 0.58 | Sb3 | 2.13 |
| O8 | 0.87 | 0.104 0.375 0.825 | 0.62 | Ag1 | 2.08 |
| O20 | 0.87 | 0.438 0.719 0.488 | 0.57 | Tl2 | 2.16 |
| Ag1 | 0.63 | 0.083 0.156 0.625 | 0.52 | O15 | 1.98 |
| Ag2 | 0.63 | 0.854 0.500 0.275 | 0.52 | O30 | 1.94 |
| Hg1 | 0.61 | 0.500 0.641 0.212 | 0.46 | O11 | 1.79 |
| Hg2 | 0.61 | 0.479 0.438 0.800 | 0.51 | O12 | 1.88 |
| Hg3 | 0.60 | 0.729 0.797 0.500 | 0.52 | O14 | 1.98 |
| Hg4 | 0.60 | 0.208 0.297 0.512 | 0.50 | O35 | 2.02 |

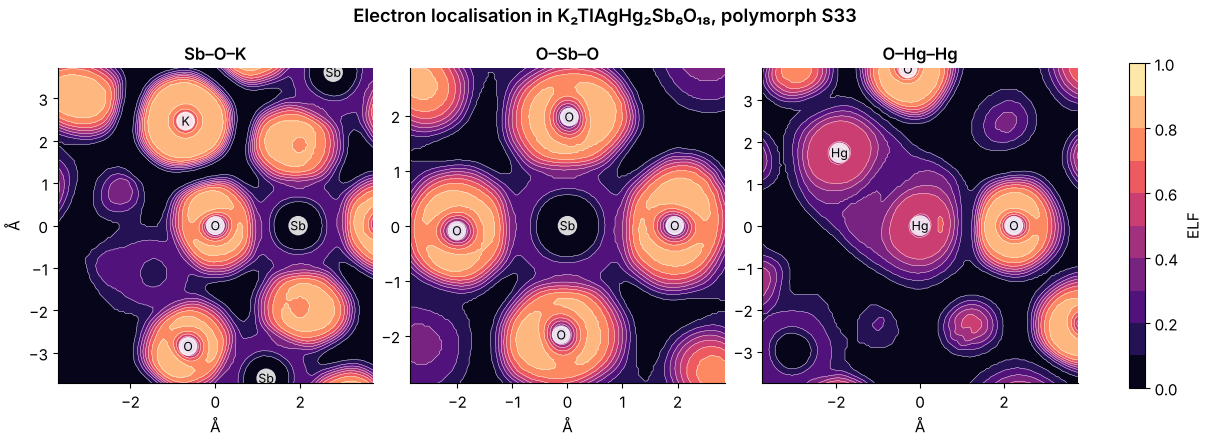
The electron localisation function of the valence electrons in planes through Sb–O–K, O–Sb–O and O–Hg–Hg. Atoms within 0.35 Å of a plane are labelled, and values inside their cores mean nothing. Any specks or ragged edges where the density is low are numerical noise.

VASP averages an electron's electrostatic energy in the smooth density over a small sphere round each nucleus. Between atoms of one element, a lower energy tends to bind the core electrons more tightly. It isn't a core level, which also feels exchange and correlation, and the true shape of the atom's own shells inside its sphere. So calculated core levels can split by more or less. These are VASP's values in eV, with the atoms in order of atomic number.

```
 average (electrostatic) potential at core
       1-118.7453       2-119.2555       3-118.7986       4-118.8975       5-118.8441
       6-118.8491       7-118.9901       8-119.0324       9-118.8222      10-118.7549
      11-119.4003      12-119.1784      13-118.8769      14-119.1592      15-119.0024
      16-118.8083      17-119.0260      18-119.0340      19-118.7035      20-119.0569
      21-118.7139      22-118.9690      23-118.8457      24-119.1730      25-118.9559
      26-119.1655      27-118.8250      28-118.8866      29-118.9873      30-119.0171
      31-119.0720      32-118.6979      33-118.7461      34-118.9278      35-119.0972
      36-118.8784      37 -80.3792      38 -80.3782      39 -80.3027      40 -80.2455
      41 -93.1657      42 -93.1392      43 -88.1837      44 -88.0828      45 -88.1514
      46 -88.2090      47 -88.0910      48 -88.1695      49 -88.0780      50 -88.1072
      51 -88.1439      52 -88.0765      53 -88.1062      54 -88.1067      55 -95.4208
      56 -95.3446      57 -95.3793      58 -95.3635      59 -53.3325      60 -53.3481
```

| Site | Energy at the core (eV) | Below the element's mean (eV) | Madelung potential of the Bader charges (V) | Of the nominal charges (V) |
| --- | --- | --- | --- | --- |
| K1 | -80.379 | +0.05 | -9.53 | -13.44 |
| K2 | -80.378 | +0.05 | -9.49 | -13.44 |
| K3 | -80.303 | -0.02 | -8.85 | -12.64 |
| K4 | -80.246 | -0.08 | -8.87 | -12.58 |
| Tl1 | -53.333 | -0.01 | -8.31 | -11.84 |
| Tl2 | -53.348 | +0.01 | -8.37 | -11.89 |
| Ag1 | -93.166 | +0.01 | -7.31 | -11.64 |
| Ag2 | -93.139 | -0.01 | -7.35 | -11.59 |
| Hg1 | -95.421 | +0.04 | -7.15 | -11.50 |
| Hg2 | -95.345 | -0.03 | -7.67 | -11.86 |
| Hg3 | -95.379 | 0.00 | -7.90 | -11.54 |
| Hg4 | -95.364 | -0.01 | -7.60 | -11.56 |
| Sb1 | -88.184 | +0.06 | -32.17 | -51.21 |
| Sb2 | -88.083 | -0.04 | -32.68 | -51.83 |
| Sb3 | -88.151 | +0.03 | -32.52 | -51.66 |
| Sb4 | -88.209 | +0.08 | -32.15 | -51.28 |
| Sb5 | -88.091 | -0.03 | -32.12 | -51.20 |
| Sb6 | -88.169 | +0.04 | -32.07 | -51.04 |
| Sb7 | -88.078 | -0.05 | -32.07 | -51.04 |
| Sb8 | -88.107 | -0.02 | -32.21 | -51.42 |
| Sb9 | -88.144 | +0.02 | -32.17 | -51.30 |
| Sb10 | -88.076 | -0.05 | -32.17 | -51.03 |
| Sb11 | -88.106 | -0.02 | -32.16 | -51.17 |
| Sb12 | -88.107 | -0.02 | -32.13 | -51.11 |
| O1 | -118.745 | -0.20 | +16.51 | +25.55 |
| O2 | -119.255 | +0.31 | +14.61 | +24.18 |
| O3 | -118.799 | -0.15 | +16.02 | +25.26 |
| O4 | -118.897 | -0.05 | +15.76 | +25.06 |
| O5 | -118.844 | -0.11 | +16.36 | +25.91 |
| O6 | -118.849 | -0.10 | +16.30 | +25.70 |
| O7 | -118.990 | +0.04 | +15.62 | +25.65 |
| O8 | -119.032 | +0.08 | +15.54 | +25.40 |
| O9 | -118.822 | -0.13 | +16.66 | +25.86 |
| O10 | -118.755 | -0.19 | +15.92 | +24.57 |
| O11 | -119.400 | +0.45 | +14.93 | +24.72 |
| O12 | -119.178 | +0.23 | +15.34 | +24.93 |
| O13 | -118.877 | -0.07 | +15.94 | +25.71 |
| O14 | -119.159 | +0.21 | +15.40 | +24.54 |
| O15 | -119.002 | +0.05 | +15.72 | +25.69 |
| O16 | -118.808 | -0.14 | +16.11 | +25.54 |
| O17 | -119.026 | +0.08 | +16.31 | +26.08 |
| O18 | -119.034 | +0.08 | +16.02 | +25.75 |
| O19 | -118.704 | -0.25 | +16.40 | +25.43 |
| O20 | -119.057 | +0.11 | +15.54 | +25.00 |
| O21 | -118.714 | -0.24 | +15.75 | +25.53 |
| O22 | -118.969 | +0.02 | +15.92 | +25.82 |
| O23 | -118.846 | -0.10 | +16.52 | +25.59 |
| O24 | -119.173 | +0.22 | +16.01 | +26.01 |
| O25 | -118.956 | +0.01 | +15.91 | +25.73 |
| O26 | -119.165 | +0.22 | +15.38 | +24.70 |
| O27 | -118.825 | -0.12 | +16.18 | +25.73 |
| O28 | -118.887 | -0.06 | +15.68 | +25.64 |
| O29 | -118.987 | +0.04 | +15.84 | +25.48 |
| O30 | -119.017 | +0.07 | +16.34 | +26.17 |
| O31 | -119.072 | +0.12 | +15.39 | +24.93 |
| O32 | -118.698 | -0.25 | +16.40 | +25.45 |
| O33 | -118.746 | -0.20 | +15.85 | +25.76 |
| O34 | -118.928 | -0.02 | +15.86 | +25.81 |
| O35 | -119.097 | +0.15 | +15.95 | +26.08 |
| O36 | -118.878 | -0.07 | +16.56 | +25.67 |

The Madelung potentials are Ewald sums over point charges at the other nuclei. A higher one binds electrons more tightly, but it leaves out the atom's own charge and the shapes of its neighbours, so it need not follow small shifts. Their energy, E = ½ Σ qV, is -16.65 eV per atom with the Bader charges and -42.13 with the nominal ones.

## Thermal expansion and heat capacity of polymorph S33

The phonons here are calculated in the learned interatomic potential that was used for the structure search.

A harmonic crystal doesn't expand. A real one does because its frequencies change with strain, so that straining it can lower the phonons' free energy at the cost of some elastic energy. Two routes are taken. The first expands to first order about the static structure, which gives every direction. The second finds the least of the free energy over several volumes, which also gives the bulk modulus against temperature, but it keeps the static shape of the cell at each volume. Neither includes the change of frequency that the phonons' own amplitudes bring.

### Polymorph S33

The structure (P1, 60 atoms) was taken from DFT and relaxed again in the learned potential, since phonons need a structure at rest in the forces that are used. Its volume went from 14.135 to 13.896 Å³ per atom, a change of −1.7%, and the furthest that an atom moved within the cell was 0.170 Å. The conventional cell is then a = 7.351, b = 10.320 and c = 12.653 Å, with α = 114.0°, β = 106.5° and γ = 90.1°.

The force constants come from moving each of the 60 atoms of the primitive cell by ±0.02 Å along three axes, in a supercell of 2880 atoms whose shortest repeat is 36.6 Å. On a mesh of 8×6×6 wave vectors, which avoids Γ, the frequencies reach 26.05 THz and average 10.38 THz. The lowest is 0.28 THz, so none is imaginary.

The mesh's modes are spread as follows, per atom of the crystal. Each mode is divided among the elements by their shares of its kinetic energy.

| Frequency (THz) | All | O | K | Ag | Sb | Hg | Tl |
| --- | --- | --- | --- | --- | --- | --- | --- |
| 0.00 to 0.87 | 0.0398 | 0.0007 | 0.0023 | 0.0034 | 0.0015 | 0.0182 | 0.0138 |
| 0.87 to 1.74 | 0.2059 | 0.0046 | 0.0193 | 0.0195 | 0.0095 | 0.0981 | 0.0550 |
| 1.74 to 2.61 | 0.1219 | 0.0130 | 0.0062 | 0.0332 | 0.0238 | 0.0292 | 0.0166 |
| 2.61 to 3.47 | 0.1546 | 0.0285 | 0.0279 | 0.0318 | 0.0434 | 0.0140 | 0.0090 |
| 3.47 to 4.34 | 0.1383 | 0.0388 | 0.0281 | 0.0076 | 0.0568 | 0.0041 | 0.0029 |
| 4.34 to 5.21 | 0.1623 | 0.0506 | 0.0300 | 0.0020 | 0.0688 | 0.0099 | 0.0010 |
| 5.21 to 6.08 | 0.2020 | 0.0720 | 0.0355 | 0.0011 | 0.0737 | 0.0190 | 0.0006 |
| 6.08 to 6.95 | 0.1747 | 0.0770 | 0.0250 | 0.0006 | 0.0673 | 0.0042 | 0.0005 |
| 6.95 to 7.82 | 0.1382 | 0.0765 | 0.0141 | 0.0003 | 0.0460 | 0.0011 | 0.0002 |
| 7.82 to 8.68 | 0.1624 | 0.1221 | 0.0061 | 0.0002 | 0.0331 | 0.0008 | 0.0001 |
| 8.68 to 9.55 | 0.1549 | 0.1055 | 0.0031 | 0.0001 | 0.0456 | 0.0005 | 0.0001 |
| 9.55 to 10.42 | 0.0914 | 0.0624 | 0.0006 | 0.0001 | 0.0282 | 0.0002 | 0.0001 |
| 10.42 to 11.29 | 0.0590 | 0.0478 | 0.0002 | 0.0000 | 0.0108 | 0.0001 | 0.0000 |
| 11.29 to 12.16 | 0.0811 | 0.0718 | 0.0002 | 0.0000 | 0.0091 | 0.0001 | 0.0000 |
| 12.16 to 13.03 | 0.1799 | 0.1580 | 0.0005 | 0.0000 | 0.0213 | 0.0001 | 0.0000 |
| 13.03 to 13.90 | 0.1242 | 0.1044 | 0.0004 | 0.0000 | 0.0193 | 0.0001 | 0.0000 |
| 13.90 to 14.76 | 0.0624 | 0.0514 | 0.0001 | 0.0000 | 0.0108 | 0.0001 | 0.0000 |
| 14.76 to 15.63 | 0.1197 | 0.1101 | 0.0003 | 0.0000 | 0.0090 | 0.0001 | 0.0000 |
| 15.63 to 16.50 | 0.0177 | 0.0167 | 0.0000 | 0.0000 | 0.0008 | 0.0001 | 0.0000 |
| 16.50 to 17.37 | 0.0181 | 0.0175 | 0.0000 | 0.0000 | 0.0004 | 0.0001 | 0.0000 |
| 17.37 to 18.24 | 0.0425 | 0.0417 | 0.0000 | 0.0000 | 0.0007 | 0.0000 | 0.0000 |
| 18.24 to 19.11 | 0.0506 | 0.0498 | 0.0000 | 0.0000 | 0.0008 | 0.0000 | 0.0000 |
| 19.11 to 19.97 | 0.0553 | 0.0537 | 0.0000 | 0.0000 | 0.0016 | 0.0000 | 0.0000 |
| 19.97 to 20.84 | 0.0687 | 0.0664 | 0.0000 | 0.0000 | 0.0023 | 0.0000 | 0.0000 |
| 20.84 to 21.71 | 0.0672 | 0.0647 | 0.0000 | 0.0000 | 0.0026 | 0.0000 | 0.0000 |
| 21.71 to 22.58 | 0.0748 | 0.0715 | 0.0000 | 0.0000 | 0.0033 | 0.0000 | 0.0000 |
| 22.58 to 23.45 | 0.0397 | 0.0376 | 0.0000 | 0.0000 | 0.0021 | 0.0000 | 0.0000 |
| 23.45 to 24.32 | 0.0392 | 0.0368 | 0.0000 | 0.0000 | 0.0024 | 0.0000 | 0.0000 |
| 24.32 to 25.18 | 0.0674 | 0.0651 | 0.0000 | 0.0000 | 0.0022 | 0.0000 | 0.0000 |
| 25.18 to 26.05 | 0.0862 | 0.0835 | 0.0000 | 0.0000 | 0.0027 | 0.0000 | 0.0000 |

#### Heat capacity and entropy

With x = hν/kT, a mode adds k·x²eˣ/(eˣ − 1)² to the heat capacity, k[x/(eˣ − 1) − ln(1 − e⁻ˣ)] to the entropy, and hν/2 + kT ln(1 − e⁻ˣ) to the free energy. These are averaged over the mesh, and given per atom. The mean square frequency is 157.07 THz², which corresponds to a Debye temperature of (h/k)·√(5⟨ν²⟩/3) = 777 K.

| T (K) | Free energy (meV) | Energy (meV) | Entropy (k) | Cv (k) | Cv (J/(g K)) |
| --- | --- | --- | --- | --- | --- |
| 0 | 64.38 | 64.38 | 0.0000 | 0.0000 | 0.0000 |
| 30 | 64.24 | 64.66 | 0.1615 | 0.2775 | 0.0382 |
| 40 | 64.06 | 64.95 | 0.2578 | 0.3982 | 0.0549 |
| 50 | 63.80 | 65.35 | 0.3598 | 0.5207 | 0.0718 |
| 75 | 62.74 | 66.80 | 0.6286 | 0.8228 | 0.1134 |
| 100 | 61.08 | 68.87 | 0.9038 | 1.0983 | 0.1513 |
| 125 | 58.84 | 71.51 | 1.1754 | 1.3395 | 0.1846 |
| 150 | 56.03 | 74.62 | 1.4386 | 1.5483 | 0.2133 |
| 200 | 48.75 | 82.05 | 1.9323 | 1.8835 | 0.2595 |
| 250 | 39.44 | 90.73 | 2.3806 | 2.1316 | 0.2937 |
| 300 | 28.29 | 100.33 | 2.7863 | 2.3149 | 0.3190 |
| 350 | 15.48 | 110.61 | 3.1539 | 2.4509 | 0.3377 |
| 400 | 1.16 | 121.40 | 3.4881 | 2.5531 | 0.3518 |
| 450 | −14.53 | 132.57 | 3.7935 | 2.6308 | 0.3625 |
| 500 | −31.49 | 144.04 | 4.0739 | 2.6908 | 0.3708 |
| 600 | −68.80 | 167.62 | 4.5726 | 2.7753 | 0.3824 |
| 700 | −110.11 | 191.79 | 5.0048 | 2.8302 | 0.3900 |
| 800 | −154.91 | 216.35 | 5.3853 | 2.8675 | 0.3951 |
| 900 | −202.80 | 241.18 | 5.7247 | 2.8939 | 0.3988 |
| 1000 | −253.47 | 266.21 | 6.0306 | 2.9133 | 0.4014 |

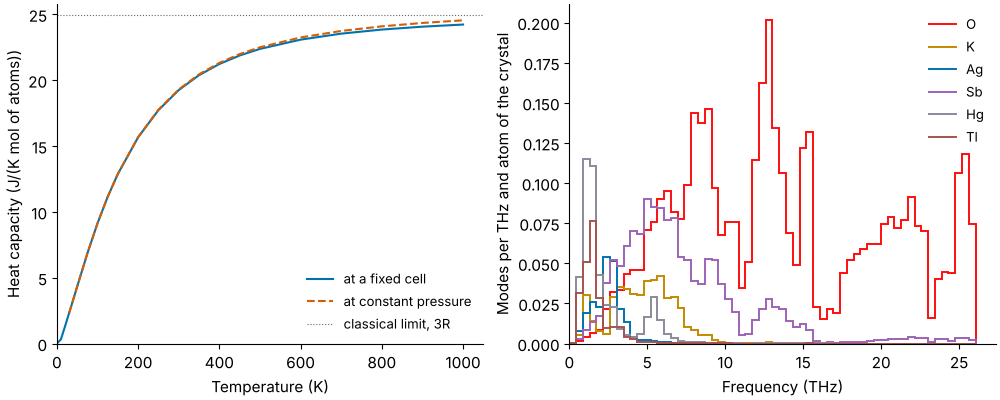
The lattice's heat capacity in S33 (left), and the density of the phonons from which it comes, divided among the elements by their shares of each mode's kinetic energy (right).

#### Stiffness

The cell was strained by ±0.6% in each of the six Voigt directions, with shears as engineering strains, and its atoms were relaxed each time. x, y and z are the Cartesian axes in which the conventional cell's unit vectors are a = (1.000, 0.000, 0.000), b = (−0.001, 1.000, 0.000), c = (−0.283, −0.406, 0.869). Stresses are in GPa, and positive in tension.

| Strain | xx | yy | zz | yz | xz | xy | Energy (meV/atom) | Largest shift (Å) |
| --- | --- | --- | --- | --- | --- | --- | --- | --- |
| +xx | 1.303 | 0.530 | 0.413 | −0.027 | 0.020 | 0.017 | 0.340 | 0.080 |
| −xx | −1.349 | −0.548 | −0.421 | 0.031 | −0.014 | −0.021 | 0.352 | 0.078 |
| +yy | 0.523 | 1.244 | 0.489 | −0.022 | −0.013 | 0.005 | 0.325 | 0.067 |
| −yy | −0.555 | −1.285 | −0.518 | 0.019 | 0.013 | −0.007 | 0.335 | 0.054 |
| +zz | 0.408 | 0.490 | 1.482 | −0.022 | 0.010 | 0.015 | 0.388 | 0.089 |
| −zz | −0.424 | −0.515 | −1.542 | 0.022 | −0.009 | −0.021 | 0.401 | 0.075 |
| +yz | −0.037 | −0.028 | −0.025 | 0.504 | −0.006 | −0.004 | 0.132 | 0.048 |
| −yz | 0.017 | 0.010 | 0.010 | −0.509 | 0.003 | 0.007 | 0.133 | 0.028 |
| +xz | 0.018 | −0.016 | 0.012 | −0.004 | 0.420 | −0.008 | 0.109 | 0.024 |
| −xz | −0.022 | 0.006 | −0.016 | 0.003 | −0.418 | 0.009 | 0.109 | 0.019 |
| +xy | 0.010 | −0.004 | 0.006 | −0.009 | −0.010 | 0.516 | 0.134 | 0.023 |
| −xy | −0.016 | −0.009 | −0.018 | 0.006 | 0.008 | −0.513 | 0.133 | 0.024 |

Each column of the stiffness is the difference between two such stresses over 0.012. So C₁₁ = (1.303 − (−1.349))/0.012 = 221.0 GPa. Making the matrix symmetric and giving it the relaxed structure's symmetry changes no entry by more than 0.5 GPa.

| C (GPa) | xx | yy | zz | yz | xz | xy |
| --- | --- | --- | --- | --- | --- | --- |
| xx | 221.0 | 89.8 | 69.4 | −4.7 | 3.1 | 2.6 |
| yy | 89.8 | 210.8 | 83.8 | −3.3 | −2.0 | 0.7 |
| zz | 69.4 | 83.8 | 251.9 | −3.3 | 1.9 | 2.5 |
| yz | −4.7 | −3.3 | −3.3 | 84.4 | −0.7 | −1.1 |
| xz | 3.1 | −2.0 | 1.9 | −0.7 | 69.8 | −1.4 |
| xy | 2.6 | 0.7 | 2.5 | −1.1 | −1.4 | 85.8 |

Its least eigenvalue is 69.4 GPa, so it resists every strain. Its inverse is the compliance S, and one over the sum of S's upper left nine entries is the static bulk modulus under even pressure, 129.5 GPa.

#### Grüneisen parameters

The force constants were calculated again in each of the twelve strained cells. A mode with eigenvector e and angular frequency ω then has γᵢ = −⟨e|∂D/∂εᵢ|e⟩/(2ω²) = −∂ln ω/∂εᵢ, where D is the dynamical matrix, and its volume parameter is the mean of γ along x, y and z. The optical modes at Γ are these. Modes within 0.005 THz share their mean. No separate long-range electric term is added to the phonons, so the splitting of longitudinal from transverse optical modes is missing at Γ and rough near it.

| Mode | THz | Mostly | γ xx | γ yy | γ zz | γ volume |
| --- | --- | --- | --- | --- | --- | --- |
| 4 | 0.52 | Tl 49% | 3.37 | −7.82 | −0.45 | −1.63 |
| 5 | 0.85 | K 86% | −11.65 | 2.93 | −7.45 | −5.39 |
| 6 | 0.89 | Hg 47% | −3.10 | 2.38 | 3.51 | 0.93 |
| 7 | 0.93 | Hg 65% | 1.89 | 1.14 | 0.49 | 1.17 |
| 8 | 1.03 | Hg 64% | 0.27 | 2.27 | −0.30 | 0.75 |
| 9 | 1.13 | Hg 52% | −0.77 | 1.39 | 0.27 | 0.30 |
| 10 | 1.24 | Hg 57% | −3.56 | −1.36 | −1.65 | −2.19 |
| 11 | 1.33 | Tl 51% | −0.61 | 0.48 | 1.99 | 0.62 |
| 12 | 1.37 | Hg 73% | −0.87 | 0.49 | 1.74 | 0.46 |
| 13 | 1.40 | Hg 66% | −1.08 | 1.20 | 2.17 | 0.76 |
| 14 | 1.45 | Hg 63% | 0.45 | 1.51 | 1.34 | 1.10 |
| 15 | 1.61 | Tl 69% | −0.62 | 0.59 | 0.57 | 0.18 |
| 16 | 1.69 | Hg 36% | 0.71 | 0.54 | 1.37 | 0.87 |
| 17 | 1.77 | Tl 44% | 1.26 | 1.33 | 1.24 | 1.28 |
| 18 | 1.92 | Tl 45% | −0.65 | −0.30 | 0.36 | −0.20 |
| 19 | 2.02 | Hg 63% | −2.42 | −0.57 | −1.10 | −1.36 |
| 20 | 2.26 | Sb 37% | −1.40 | −1.73 | 0.23 | −0.97 |
| 21 | 2.31 | Ag 40% | −0.13 | 0.07 | 0.18 | 0.04 |
| 22 | 2.37 | Ag 68% | 2.87 | 2.49 | 2.33 | 2.56 |
| 23 | 2.50 | Ag 53% | 1.85 | 1.30 | 1.93 | 1.69 |
| 24 | 2.65 | Hg 45% | 0.89 | 0.19 | 0.33 | 0.47 |
| 25 | 2.73 | Ag 31% | 0.29 | 0.51 | 0.70 | 0.50 |
| 26 | 2.80 | Ag 36% | 0.41 | 0.07 | 0.69 | 0.39 |
| 27 | 2.88 | Sb 30% | 0.55 | 0.16 | 1.14 | 0.62 |
| 28 | 3.00 | K 38% | 0.58 | 0.53 | 1.08 | 0.73 |
| 29 | 3.21 | K 48% | −0.73 | 0.23 | 0.88 | 0.12 |
| 30 | 3.39 | Ag 37% | −1.60 | −1.19 | −1.20 | −1.33 |
| 31 | 3.48 | Sb 28% | −0.25 | −0.24 | 0.52 | 0.01 |
| 32 | 3.54 | Sb 43% | −0.22 | −0.06 | −0.97 | −0.41 |
| 33 | 3.76 | Sb 43% | −0.11 | −0.48 | 0.14 | −0.15 |
| 34 | 3.81 | K 39% | 0.30 | 0.18 | 0.18 | 0.22 |
| 35 | 3.92 | K 54% | −0.02 | 0.01 | 1.03 | 0.34 |
| 36 | 3.94 | Sb 48% | 0.62 | 0.35 | 0.86 | 0.61 |
| 37 | 4.04 | Sb 42% | 0.10 | −0.11 | 0.36 | 0.11 |
| 38 | 4.11 | Sb 44% | 0.25 | −0.01 | 0.42 | 0.22 |
| 39 | 4.29 | Sb 61% | 0.36 | 0.24 | 0.47 | 0.36 |
| 40 | 4.31 | Sb 66% | 0.53 | 0.18 | 0.15 | 0.29 |
| 41 | 4.33 | Sb 47% | 0.16 | 0.26 | 0.64 | 0.35 |
| 42 | 4.46 | Sb 62% | 0.67 | 0.33 | 0.55 | 0.52 |
| 43 | 4.50 | Sb 58% | 0.00 | 0.12 | 0.86 | 0.33 |
| 44 | 4.67 | Sb 73% | 0.20 | 0.29 | 0.99 | 0.49 |
| 45 | 4.91 | Sb 46% | 0.46 | 0.06 | 0.60 | 0.37 |
| 46 | 4.96 | O 47% | 0.29 | −0.17 | −0.34 | −0.07 |
| 47 | 4.99 | Sb 40% | 0.49 | 0.23 | 0.01 | 0.25 |
| 48 | 5.04 | Sb 52% | 0.93 | 0.12 | −0.16 | 0.29 |
| 49 | 5.18 | K 43% | 1.11 | 0.80 | 0.40 | 0.77 |
| 50 | 5.26 | Hg 36% | 0.47 | 0.38 | 0.52 | 0.46 |
| 51 | 5.29 | K 34% | 0.46 | −0.12 | 0.58 | 0.31 |
| 52 | 5.33 | O 47% | 0.10 | −0.21 | 0.95 | 0.28 |
| 53 | 5.40 | O 36% | −0.47 | −0.26 | −0.03 | −0.25 |
| 54 | 5.52 | Sb 35% | 0.16 | 0.51 | 0.49 | 0.39 |
| 55 | 5.58 | Sb 32% | −0.18 | 0.18 | −0.04 | −0.01 |
| 56 | 5.70 | Sb 46% | 0.48 | 0.27 | 0.66 | 0.47 |
| 57 | 5.80 | O 36% | −0.07 | −0.01 | 0.14 | 0.02 |
| 58 | 5.82 | O 47% | −0.12 | −0.30 | 0.07 | −0.12 |
| 59 | 5.86 | Sb 44% | 0.34 | 0.47 | 0.95 | 0.59 |
| 60 | 5.93 | O 70% | 0.30 | 0.02 | 0.28 | 0.20 |
| 61 | 6.03 | O 68% | 0.08 | 0.17 | 0.22 | 0.16 |
| 62 | 6.07 | Sb 50% | 0.27 | 0.37 | 0.21 | 0.28 |
| 63 | 6.15 | Sb 45% | 0.85 | 0.42 | 0.89 | 0.72 |
| 64 | 6.19 | Sb 53% | 0.54 | 0.81 | 1.09 | 0.81 |
| 65 | 6.27 | O 44% | 0.28 | 0.35 | 0.51 | 0.38 |
| 66 | 6.31 | O 57% | 0.97 | 0.18 | 0.12 | 0.42 |
| 67 | 6.48 | Sb 48% | 0.86 | 0.51 | 0.61 | 0.66 |
| 68 | 6.61 | O 43% | 0.95 | 0.53 | 0.47 | 0.65 |
| 69 | 6.70 | Sb 54% | 0.84 | 0.36 | 0.33 | 0.51 |
| 70 | 6.78 | O 60% | 0.50 | −0.19 | 0.21 | 0.17 |
| 71 | 6.80 | O 53% | 0.89 | 0.42 | 0.90 | 0.74 |
| 72 | 6.93 | O 40% | 1.08 | 0.50 | 0.99 | 0.86 |
| 73 | 7.09 | O 51% | 0.59 | 0.48 | 1.11 | 0.73 |
| 74 | 7.11 | O 36% | 0.98 | 0.51 | 0.93 | 0.81 |
| 75 | 7.16 | O 40% | 1.65 | 0.74 | 0.51 | 0.96 |
| 76 | 7.25 | O 61% | 1.13 | 0.63 | 0.54 | 0.77 |
| 77 | 7.35 | O 71% | 0.62 | 0.52 | 1.58 | 0.91 |
| 78 | 7.51 | O 65% | 1.00 | 0.32 | 0.84 | 0.72 |
| 79 | 7.67 | O 56% | 1.10 | 0.09 | 0.61 | 0.60 |
| 80 | 7.77 | O 65% | 1.00 | 0.08 | 0.94 | 0.67 |
| 81 | 7.83 | O 49% | 0.67 | 0.89 | 0.99 | 0.85 |
| 82 | 7.87 | O 76% | 0.84 | 0.53 | 0.79 | 0.72 |
| 83 | 7.92 | O 64% | 0.87 | 0.64 | 0.84 | 0.78 |
| 84 | 8.06 | O 74% | 1.11 | 0.60 | 0.56 | 0.76 |
| 85 | 8.14 | O 82% | 0.83 | 0.09 | 0.37 | 0.43 |
| 86 | 8.16 | O 65% | 0.92 | 0.27 | 0.97 | 0.72 |
| 87 | 8.30 | O 87% | 1.05 | 0.21 | 0.70 | 0.65 |
| 88 | 8.42 | O 86% | 0.31 | 0.35 | 0.67 | 0.44 |
| 89 | 8.45 | O 52% | 0.84 | 0.14 | 0.99 | 0.66 |
| 90 | 8.54 | O 65% | 0.95 | 0.42 | 0.77 | 0.72 |
| 91 | 8.57 | O 81% | 0.99 | 0.24 | 0.80 | 0.68 |
| 92 | 8.81 | O 73% | 0.87 | 0.42 | 0.71 | 0.66 |
| 93 | 8.87 | O 82% | 0.87 | 0.60 | 0.51 | 0.66 |
| 94 | 8.98 | O 79% | 0.84 | 0.59 | 0.70 | 0.71 |
| 95 | 9.04 | O 72% | 0.85 | 0.63 | 0.60 | 0.69 |
| 96 | 9.09 | O 80% | −0.07 | 0.42 | 0.14 | 0.16 |
| 97 | 9.11 | O 71% | 0.78 | 0.59 | 0.76 | 0.71 |
| 98 | 9.41 | O 73% | 0.60 | 0.80 | 0.59 | 0.66 |
| 99 | 9.64 | O 74% | 0.99 | 1.00 | 0.45 | 0.81 |
| 100 | 9.67 | O 68% | 0.52 | 0.43 | 0.97 | 0.64 |
| 101 | 9.83 | O 80% | 0.56 | 0.93 | 0.01 | 0.50 |
| 102 | 9.97 | Sb 65% | 1.09 | 0.65 | 0.87 | 0.87 |
| 103 | 10.23 | O 64% | 0.42 | 0.49 | 1.11 | 0.67 |
| 104 | 10.49 | O 81% | 0.22 | 0.17 | 0.39 | 0.26 |
| 105 | 10.56 | O 79% | 0.66 | 0.41 | 1.14 | 0.74 |
| 106 | 10.60 | O 76% | −0.39 | 0.04 | 0.29 | −0.02 |
| 107 | 10.67 | O 70% | 0.13 | 0.49 | 0.39 | 0.34 |
| 108 | 10.88 | O 83% | −0.47 | 0.94 | 0.95 | 0.48 |
| 109 | 11.09 | O 91% | 0.44 | 0.96 | 0.41 | 0.60 |
| 110 | 11.28 | O 87% | −0.74 | 1.08 | 0.69 | 0.34 |
| 111 | 11.86 | O 90% | 0.77 | 0.81 | 0.91 | 0.83 |
| 112 | 11.95 | O 81% | 1.22 | 1.43 | 0.63 | 1.09 |
| 113 | 12.08 | O 87% | 0.95 | 0.99 | 0.53 | 0.82 |
| 114 | 12.14 | O 93% | 0.92 | 0.19 | 1.05 | 0.72 |
| 115 | 12.22 | O 83% | 1.23 | 0.91 | 0.93 | 1.02 |
| 116 | 12.40 | O 83% | 1.01 | 0.54 | 1.03 | 0.86 |
| 117 | 12.51 | O 92% | 0.94 | 0.77 | 0.96 | 0.89 |
| 118 | 12.65 | O 86% | 0.76 | 0.84 | 1.41 | 1.00 |
| 119 | 12.68 | O 84% | 1.26 | 1.49 | 0.90 | 1.22 |
| 120 | 12.72 | O 89% | 1.04 | 0.38 | 1.20 | 0.87 |
| 121 | 12.76 | O 85% | 1.10 | 0.86 | 1.04 | 1.00 |
| 122 | 12.79 | O 90% | 0.61 | 1.05 | 1.04 | 0.90 |
| 123 | 12.81 | O 86% | 1.04 | 0.95 | 0.95 | 0.98 |
| 124 | 12.90 | O 86% | 0.96 | 0.81 | 0.79 | 0.86 |
| 125 | 12.99 | O 82% | 0.58 | 1.17 | 1.01 | 0.92 |
| 126 | 13.06 | O 85% | 1.15 | 0.82 | 0.99 | 0.99 |
| 127 | 13.15 | O 77% | 1.12 | 1.02 | 0.79 | 0.98 |
| 128 | 13.18 | O 82% | 0.91 | 1.14 | 0.89 | 0.98 |
| 129 | 13.37 | O 92% | 0.73 | 0.61 | 0.92 | 0.75 |
| 130 | 13.64 | O 68% | 1.08 | 0.66 | 1.42 | 1.05 |
| 131 | 13.68 | O 85% | 0.93 | 0.75 | 0.83 | 0.84 |
| 132 | 13.87 | O 88% | 0.63 | 0.77 | 0.30 | 0.57 |
| 133 | 13.96 | O 71% | 0.86 | 1.30 | 0.77 | 0.98 |
| 134 | 14.11 | O 84% | 0.68 | 1.39 | 1.00 | 1.02 |
| 135 | 14.33 | O 85% | 1.15 | 0.59 | 0.66 | 0.80 |
| 136 | 14.48 | O 86% | 1.00 | 0.57 | 0.66 | 0.74 |
| 137 | 14.96 | O 93% | 0.73 | 0.69 | 0.76 | 0.73 |
| 138 | 15.11 | O 95% | 0.68 | 0.62 | 0.57 | 0.62 |
| 139 | 15.13 | O 98% | 0.54 | 0.60 | 0.81 | 0.65 |
| 140 | 15.27 | O 91% | 0.57 | 0.71 | 0.86 | 0.71 |
| 141 | 15.32 | O 88% | 0.59 | 0.68 | 0.88 | 0.72 |
| 142 | 15.52 | O 99% | 0.69 | 0.63 | 0.66 | 0.66 |
| 143 | 15.66 | O 94% | 0.88 | 0.72 | 0.50 | 0.70 |
| 144 | 16.43 | O 97% | 0.04 | 0.22 | −0.41 | −0.05 |
| 145 | 17.08 | O 99% | 4.20 | 1.20 | 0.98 | 2.13 |
| 146 | 17.63 | O 98% | 3.65 | 1.52 | 1.23 | 2.14 |
| 147 | 17.94 | O 100% | 1.54 | 1.96 | 3.01 | 2.17 |
| 148 | 18.06 | O 100% | 2.03 | 2.36 | 1.97 | 2.12 |
| 149 | 18.23 | O 99% | 3.28 | 1.49 | 0.86 | 1.88 |
| 150 | 18.91 | O 98% | 2.00 | 2.39 | 1.91 | 2.10 |
| 151 | 19.14 | O 98% | 1.69 | 2.25 | 1.62 | 1.85 |
| 152 | 19.50 | O 95% | 1.74 | 2.07 | 2.03 | 1.95 |
| 153 | 19.74 | O 95% | 1.55 | 1.94 | 1.74 | 1.74 |
| 154 | 20.35 | O 97% | 1.07 | 1.61 | 2.77 | 1.82 |
| 155 | 20.48 | O 98% | 0.92 | 1.28 | 3.03 | 1.74 |
| 156 | 20.63 | O 96% | 1.45 | 1.94 | 1.94 | 1.78 |
| 157 | 20.74 | O 96% | 1.65 | 1.93 | 1.56 | 1.71 |
| 158 | 20.90 | O 96% | 1.57 | 1.38 | 2.01 | 1.65 |
| 159 | 20.99 | O 95% | 1.93 | 1.34 | 1.76 | 1.68 |
| 160 | 21.12 | O 97% | 1.46 | 1.28 | 2.31 | 1.68 |
| 161 | 21.33 | O 96% | 1.21 | 1.31 | 2.33 | 1.61 |
| 162 | 21.42 | O 96% | 1.33 | 2.10 | 1.63 | 1.69 |
| 163 | 21.62 | O 96% | 1.39 | 1.43 | 1.94 | 1.58 |
| 164 | 21.75 | O 96% | 2.11 | 1.46 | 1.40 | 1.66 |
| 165 | 22.06 | O 96% | 1.99 | 1.74 | 1.06 | 1.60 |
| 166 | 22.20 | O 95% | 2.08 | 1.78 | 1.32 | 1.72 |
| 167 | 22.45 | O 95% | 2.00 | 1.77 | 1.28 | 1.68 |
| 168 | 23.03 | O 95% | 1.00 | 1.50 | 2.43 | 1.64 |
| 169 | 23.07 | O 95% | 1.21 | 2.51 | 1.28 | 1.67 |
| 170 | 24.03 | O 94% | 1.28 | 1.91 | 1.32 | 1.51 |
| 171 | 24.18 | O 94% | 1.06 | 1.87 | 1.04 | 1.32 |
| 172 | 24.62 | O 97% | 1.00 | 1.28 | 2.04 | 1.44 |
| 173 | 24.84 | O 98% | 1.36 | 1.28 | 1.16 | 1.27 |
| 174 | 24.90 | O 98% | 1.30 | 1.43 | 1.09 | 1.28 |
| 175 | 25.08 | O 97% | 1.03 | 1.16 | 1.69 | 1.29 |
| 176 | 25.24 | O 97% | 1.15 | 1.34 | 1.47 | 1.32 |
| 177 | 25.48 | O 97% | 1.41 | 1.30 | 1.36 | 1.36 |
| 178 | 25.48 | O 97% | 1.41 | 1.30 | 1.36 | 1.36 |
| 179 | 25.75 | O 97% | 1.03 | 1.50 | 1.27 | 1.27 |
| 180 | 25.88 | O 97% | 0.94 | 1.44 | 1.39 | 1.25 |

Over the whole mesh, with the branches numbered by frequency at each wave vector:

| Branch | Range (THz) | Mean γ | Its standard deviation | Heat capacity at 300 K (k) | Mostly |
| --- | --- | --- | --- | --- | --- |
| 1 | 0.28 to 0.54 | 7.24 | 4.00 | 0.999 | Tl 60% |
| 2 | 0.37 to 0.84 | −2.95 | 2.51 | 0.999 | Hg 61% |
| 3 | 0.52 to 0.92 | 0.74 | 0.70 | 0.998 | Hg 48% |
| 4 | 0.66 to 1.03 | −0.32 | 1.24 | 0.998 | Hg 44% |
| 5 | 0.87 to 1.14 | 0.25 | 1.51 | 0.998 | Hg 45% |
| 6 | 0.90 to 1.18 | 0.84 | 1.17 | 0.997 | Hg 53% |
| 7 | 0.94 to 1.23 | −1.05 | 1.19 | 0.997 | Hg 61% |
| 8 | 1.05 to 1.32 | −0.28 | 0.94 | 0.997 | Hg 51% |
| 9 | 1.15 to 1.40 | 0.26 | 0.80 | 0.996 | Hg 54% |
| 10 | 1.25 to 1.44 | 0.51 | 0.71 | 0.996 | Hg 53% |
| 11 | 1.34 to 1.49 | 1.24 | 0.84 | 0.996 | Hg 54% |
| 12 | 1.37 to 1.58 | 0.74 | 0.55 | 0.995 | Hg 47% |
| 13 | 1.41 to 1.66 | 0.80 | 0.62 | 0.995 | Hg 42% |
| 14 | 1.46 to 1.75 | 0.71 | 0.83 | 0.994 | Tl 38% |
| 15 | 1.59 to 1.84 | 0.60 | 0.53 | 0.994 | Hg 35% |
| 16 | 1.67 to 1.93 | 0.10 | 0.53 | 0.993 | Hg 34% |
| 17 | 1.79 to 2.01 | −0.30 | 0.55 | 0.992 | Hg 39% |
| 18 | 1.91 to 2.22 | 0.70 | 0.90 | 0.991 | Ag 27% |
| 19 | 2.02 to 2.36 | 0.73 | 0.89 | 0.989 | Ag 34% |
| 20 | 2.16 to 2.44 | 0.87 | 0.60 | 0.988 | Ag 40% |
| 21 | 2.26 to 2.57 | 0.42 | 0.70 | 0.987 | Ag 31% |
| 22 | 2.31 to 2.67 | 0.55 | 0.57 | 0.986 | Ag 32% |
| 23 | 2.49 to 2.75 | 0.42 | 0.41 | 0.985 | Ag 31% |
| 24 | 2.59 to 2.84 | 0.41 | 0.33 | 0.984 | Ag 31% |
| 25 | 2.71 to 2.90 | 0.34 | 0.41 | 0.983 | Ag 29% |
| 26 | 2.77 to 3.02 | 0.38 | 0.48 | 0.982 | Sb 27% |
| 27 | 2.81 to 3.08 | 0.57 | 0.34 | 0.981 | K 26% |
| 28 | 2.87 to 3.22 | 0.31 | 0.38 | 0.980 | K 30% |
| 29 | 3.08 to 3.33 | 0.12 | 0.45 | 0.979 | K 29% |
| 30 | 3.16 to 3.42 | −0.24 | 0.37 | 0.978 | Sb 31% |
| 31 | 3.24 to 3.58 | −0.48 | 0.47 | 0.976 | Sb 34% |
| 32 | 3.33 to 3.69 | −0.43 | 0.39 | 0.974 | Sb 39% |
| 33 | 3.47 to 3.74 | −0.29 | 0.31 | 0.973 | Sb 40% |
| 34 | 3.62 to 3.83 | −0.07 | 0.25 | 0.971 | Sb 40% |
| 35 | 3.67 to 3.96 | 0.09 | 0.21 | 0.969 | Sb 33% |
| 36 | 3.81 to 4.07 | 0.18 | 0.24 | 0.968 | Sb 37% |
| 37 | 3.90 to 4.18 | 0.25 | 0.25 | 0.966 | Sb 43% |
| 38 | 3.95 to 4.26 | 0.26 | 0.20 | 0.965 | Sb 44% |
| 39 | 4.07 to 4.38 | 0.21 | 0.19 | 0.963 | Sb 47% |
| 40 | 4.15 to 4.50 | 0.26 | 0.18 | 0.961 | Sb 46% |
| 41 | 4.31 to 4.61 | 0.21 | 0.26 | 0.959 | Sb 45% |
| 42 | 4.41 to 4.74 | 0.25 | 0.25 | 0.957 | Sb 46% |
| 43 | 4.51 to 4.79 | 0.29 | 0.24 | 0.955 | Sb 45% |
| 44 | 4.63 to 4.84 | 0.37 | 0.18 | 0.953 | Sb 44% |
| 45 | 4.74 to 4.96 | 0.32 | 0.17 | 0.951 | Sb 43% |
| 46 | 4.82 to 5.00 | 0.28 | 0.18 | 0.950 | Sb 43% |
| 47 | 4.92 to 5.09 | 0.28 | 0.16 | 0.948 | Sb 42% |
| 48 | 5.01 to 5.15 | 0.30 | 0.16 | 0.947 | Sb 40% |
| 49 | 5.11 to 5.21 | 0.29 | 0.18 | 0.945 | Sb 37% |
| 50 | 5.16 to 5.29 | 0.23 | 0.17 | 0.944 | Sb 37% |
| 51 | 5.22 to 5.36 | 0.23 | 0.14 | 0.942 | Sb 37% |
| 52 | 5.30 to 5.43 | 0.27 | 0.16 | 0.941 | Sb 37% |
| 53 | 5.37 to 5.50 | 0.28 | 0.16 | 0.939 | Sb 36% |
| 54 | 5.45 to 5.58 | 0.35 | 0.16 | 0.938 | Sb 37% |
| 55 | 5.51 to 5.67 | 0.41 | 0.18 | 0.936 | Sb 36% |
| 56 | 5.56 to 5.72 | 0.39 | 0.19 | 0.935 | Sb 38% |
| 57 | 5.65 to 5.81 | 0.40 | 0.19 | 0.933 | Sb 37% |
| 58 | 5.74 to 5.88 | 0.36 | 0.17 | 0.931 | O 37% |
| 59 | 5.80 to 5.96 | 0.38 | 0.19 | 0.930 | O 39% |
| 60 | 5.86 to 6.00 | 0.37 | 0.13 | 0.928 | O 41% |
| 61 | 5.95 to 6.06 | 0.33 | 0.18 | 0.926 | O 45% |
| 62 | 6.02 to 6.16 | 0.39 | 0.17 | 0.925 | O 44% |
| 63 | 6.07 to 6.24 | 0.41 | 0.20 | 0.923 | O 42% |
| 64 | 6.15 to 6.32 | 0.41 | 0.15 | 0.921 | O 46% |
| 65 | 6.25 to 6.38 | 0.41 | 0.14 | 0.919 | O 47% |
| 66 | 6.33 to 6.46 | 0.40 | 0.15 | 0.917 | O 50% |
| 67 | 6.39 to 6.56 | 0.48 | 0.17 | 0.915 | O 44% |
| 68 | 6.50 to 6.65 | 0.51 | 0.14 | 0.913 | O 43% |
| 69 | 6.58 to 6.73 | 0.53 | 0.14 | 0.911 | O 43% |
| 70 | 6.62 to 6.81 | 0.51 | 0.14 | 0.909 | Sb 42% |
| 71 | 6.71 to 6.88 | 0.63 | 0.21 | 0.907 | O 41% |
| 72 | 6.77 to 7.06 | 0.71 | 0.15 | 0.904 | O 42% |
| 73 | 6.87 to 7.14 | 0.72 | 0.09 | 0.902 | O 43% |
| 74 | 6.93 to 7.21 | 0.75 | 0.10 | 0.899 | O 47% |
| 75 | 7.08 to 7.28 | 0.79 | 0.11 | 0.896 | O 54% |
| 76 | 7.19 to 7.42 | 0.77 | 0.10 | 0.893 | O 57% |
| 77 | 7.31 to 7.56 | 0.80 | 0.14 | 0.890 | O 56% |
| 78 | 7.39 to 7.65 | 0.80 | 0.11 | 0.887 | O 59% |
| 79 | 7.57 to 7.74 | 0.78 | 0.08 | 0.884 | O 62% |
| 80 | 7.65 to 7.87 | 0.74 | 0.10 | 0.881 | O 65% |
| 81 | 7.73 to 7.93 | 0.75 | 0.12 | 0.879 | O 68% |
| 82 | 7.84 to 8.02 | 0.69 | 0.13 | 0.876 | O 72% |
| 83 | 7.91 to 8.08 | 0.68 | 0.11 | 0.874 | O 73% |
| 84 | 8.03 to 8.22 | 0.68 | 0.10 | 0.871 | O 77% |
| 85 | 8.10 to 8.32 | 0.65 | 0.12 | 0.868 | O 78% |
| 86 | 8.18 to 8.38 | 0.63 | 0.11 | 0.866 | O 79% |
| 87 | 8.26 to 8.46 | 0.60 | 0.12 | 0.864 | O 77% |
| 88 | 8.37 to 8.53 | 0.56 | 0.12 | 0.861 | O 77% |
| 89 | 8.45 to 8.65 | 0.59 | 0.14 | 0.858 | O 76% |
| 90 | 8.52 to 8.72 | 0.63 | 0.16 | 0.855 | O 73% |
| 91 | 8.58 to 8.81 | 0.65 | 0.13 | 0.852 | O 73% |
| 92 | 8.70 to 8.89 | 0.67 | 0.12 | 0.850 | O 72% |
| 93 | 8.80 to 8.94 | 0.65 | 0.11 | 0.848 | O 72% |
| 94 | 8.87 to 9.03 | 0.65 | 0.12 | 0.845 | O 69% |
| 95 | 9.00 to 9.12 | 0.59 | 0.10 | 0.842 | O 69% |
| 96 | 9.07 to 9.19 | 0.56 | 0.13 | 0.840 | O 67% |
| 97 | 9.14 to 9.32 | 0.60 | 0.09 | 0.837 | O 63% |
| 98 | 9.24 to 9.46 | 0.59 | 0.12 | 0.833 | O 67% |
| 99 | 9.35 to 9.62 | 0.61 | 0.09 | 0.829 | O 65% |
| 100 | 9.42 to 9.77 | 0.66 | 0.12 | 0.825 | O 58% |
| 101 | 9.57 to 9.91 | 0.59 | 0.09 | 0.821 | O 63% |
| 102 | 9.74 to 10.08 | 0.59 | 0.09 | 0.816 | O 67% |
| 103 | 9.91 to 10.26 | 0.51 | 0.07 | 0.809 | O 71% |
| 104 | 10.05 to 10.41 | 0.48 | 0.08 | 0.805 | O 73% |
| 105 | 10.20 to 10.67 | 0.44 | 0.11 | 0.799 | O 75% |
| 106 | 10.34 to 10.76 | 0.35 | 0.16 | 0.794 | O 77% |
| 107 | 10.55 to 10.96 | 0.45 | 0.08 | 0.788 | O 81% |
| 108 | 10.63 to 11.21 | 0.44 | 0.09 | 0.781 | O 84% |
| 109 | 10.98 to 11.69 | 0.72 | 0.16 | 0.764 | O 88% |
| 110 | 11.33 to 11.87 | 0.79 | 0.14 | 0.754 | O 88% |
| 111 | 11.57 to 12.02 | 0.83 | 0.08 | 0.748 | O 89% |
| 112 | 11.71 to 12.11 | 0.85 | 0.08 | 0.743 | O 89% |
| 113 | 11.80 to 12.21 | 0.90 | 0.07 | 0.739 | O 88% |
| 114 | 11.90 to 12.32 | 0.88 | 0.08 | 0.736 | O 88% |
| 115 | 12.14 to 12.38 | 0.87 | 0.06 | 0.732 | O 88% |
| 116 | 12.31 to 12.47 | 0.94 | 0.11 | 0.728 | O 88% |
| 117 | 12.41 to 12.57 | 0.91 | 0.07 | 0.725 | O 89% |
| 118 | 12.49 to 12.65 | 0.90 | 0.10 | 0.722 | O 88% |
| 119 | 12.54 to 12.73 | 0.86 | 0.09 | 0.719 | O 88% |
| 120 | 12.60 to 12.80 | 0.87 | 0.09 | 0.717 | O 88% |
| 121 | 12.70 to 12.87 | 0.88 | 0.10 | 0.714 | O 87% |
| 122 | 12.77 to 12.92 | 0.89 | 0.08 | 0.712 | O 88% |
| 123 | 12.82 to 13.00 | 0.88 | 0.06 | 0.709 | O 88% |
| 124 | 12.91 to 13.08 | 0.95 | 0.07 | 0.706 | O 86% |
| 125 | 12.98 to 13.14 | 0.92 | 0.08 | 0.703 | O 87% |
| 126 | 13.09 to 13.26 | 0.96 | 0.07 | 0.700 | O 86% |
| 127 | 13.16 to 13.35 | 0.93 | 0.05 | 0.696 | O 84% |
| 128 | 13.29 to 13.47 | 0.91 | 0.08 | 0.692 | O 84% |
| 129 | 13.41 to 13.60 | 0.94 | 0.07 | 0.687 | O 81% |
| 130 | 13.50 to 13.73 | 0.91 | 0.06 | 0.683 | O 82% |
| 131 | 13.62 to 13.89 | 0.77 | 0.09 | 0.678 | O 86% |
| 132 | 13.77 to 14.04 | 0.77 | 0.11 | 0.673 | O 83% |
| 133 | 13.96 to 14.24 | 0.87 | 0.12 | 0.665 | O 82% |
| 134 | 14.10 to 14.49 | 0.87 | 0.08 | 0.657 | O 82% |
| 135 | 14.33 to 14.72 | 0.83 | 0.10 | 0.650 | O 83% |
| 136 | 14.49 to 14.95 | 0.85 | 0.06 | 0.638 | O 83% |
| 137 | 14.87 to 15.06 | 0.69 | 0.08 | 0.632 | O 93% |
| 138 | 15.05 to 15.16 | 0.72 | 0.08 | 0.628 | O 92% |
| 139 | 15.12 to 15.28 | 0.72 | 0.08 | 0.625 | O 92% |
| 140 | 15.20 to 15.38 | 0.74 | 0.09 | 0.622 | O 92% |
| 141 | 15.29 to 15.57 | 0.75 | 0.08 | 0.618 | O 92% |
| 142 | 15.40 to 15.68 | 0.72 | 0.02 | 0.614 | O 95% |
| 143 | 15.57 to 15.93 | 0.57 | 0.09 | 0.607 | O 94% |
| 144 | 16.40 to 16.63 | −0.11 | 0.04 | 0.576 | O 96% |
| 145 | 17.12 to 17.67 | 2.03 | 0.03 | 0.545 | O 98% |
| 146 | 17.41 to 18.01 | 2.14 | 0.02 | 0.533 | O 98% |
| 147 | 17.89 to 18.41 | 2.08 | 0.07 | 0.518 | O 99% |
| 148 | 18.08 to 18.71 | 2.04 | 0.06 | 0.510 | O 99% |
| 149 | 18.22 to 18.90 | 1.98 | 0.07 | 0.501 | O 99% |
| 150 | 18.59 to 19.36 | 1.98 | 0.05 | 0.489 | O 98% |
| 151 | 18.89 to 19.57 | 1.91 | 0.05 | 0.480 | O 98% |
| 152 | 19.12 to 19.74 | 1.86 | 0.05 | 0.471 | O 97% |
| 153 | 19.48 to 19.91 | 1.82 | 0.07 | 0.464 | O 97% |
| 154 | 19.67 to 20.35 | 1.80 | 0.06 | 0.454 | O 97% |
| 155 | 19.91 to 20.54 | 1.80 | 0.05 | 0.447 | O 97% |
| 156 | 20.16 to 20.73 | 1.78 | 0.04 | 0.439 | O 97% |
| 157 | 20.38 to 20.82 | 1.71 | 0.07 | 0.432 | O 96% |
| 158 | 20.60 to 21.04 | 1.69 | 0.06 | 0.426 | O 96% |
| 159 | 20.81 to 21.24 | 1.67 | 0.07 | 0.420 | O 96% |
| 160 | 21.04 to 21.60 | 1.72 | 0.06 | 0.411 | O 96% |
| 161 | 21.23 to 21.78 | 1.69 | 0.06 | 0.405 | O 96% |
| 162 | 21.47 to 21.91 | 1.67 | 0.04 | 0.399 | O 96% |
| 163 | 21.64 to 22.18 | 1.63 | 0.05 | 0.393 | O 96% |
| 164 | 21.77 to 22.28 | 1.64 | 0.04 | 0.388 | O 96% |
| 165 | 21.97 to 22.36 | 1.62 | 0.04 | 0.383 | O 95% |
| 166 | 22.21 to 22.53 | 1.64 | 0.04 | 0.378 | O 95% |
| 167 | 22.45 to 22.86 | 1.63 | 0.04 | 0.367 | O 95% |
| 168 | 22.78 to 23.02 | 1.64 | 0.04 | 0.362 | O 95% |
| 169 | 23.04 to 23.85 | 1.46 | 0.08 | 0.346 | O 94% |
| 170 | 23.35 to 24.23 | 1.40 | 0.05 | 0.336 | O 94% |
| 171 | 23.90 to 24.44 | 1.39 | 0.04 | 0.326 | O 94% |
| 172 | 24.45 to 24.86 | 1.39 | 0.04 | 0.313 | O 96% |
| 173 | 24.64 to 24.95 | 1.33 | 0.05 | 0.309 | O 97% |
| 174 | 24.78 to 25.10 | 1.34 | 0.04 | 0.305 | O 97% |
| 175 | 25.05 to 25.23 | 1.32 | 0.03 | 0.300 | O 97% |
| 176 | 25.18 to 25.36 | 1.30 | 0.03 | 0.297 | O 97% |
| 177 | 25.33 to 25.46 | 1.29 | 0.03 | 0.294 | O 97% |
| 178 | 25.47 to 25.57 | 1.33 | 0.04 | 0.291 | O 97% |
| 179 | 25.74 to 26.00 | 1.31 | 0.03 | 0.282 | O 97% |
| 180 | 25.83 to 26.05 | 1.27 | 0.01 | 0.280 | O 97% |

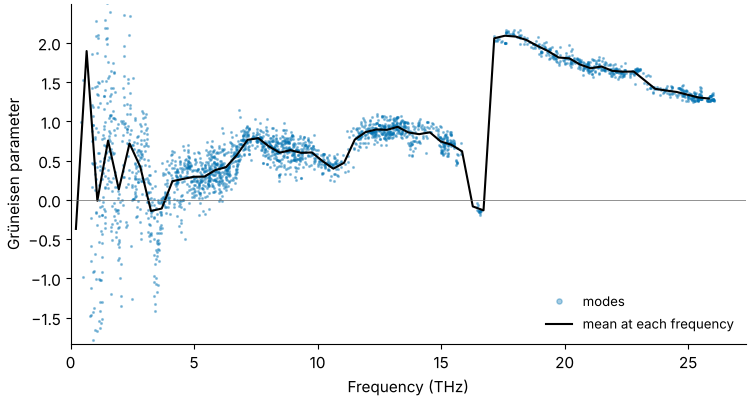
The volume Grüneisen parameters of 2,500 modes of S33 picked at random from the mesh, of which 27 lie outside the plot. A positive one softens as the crystal swells. Modes with a negative one hold 10.6% of the heat capacity at 300 K.

#### Expansion to first order

Warming at a fixed cell builds up a thermal pressure, positive in compression, whose slope with temperature is Σ c·γᵢ/V over the modes, where c is a mode's heat capacity. Letting the cell yield turns that into α = S·Σ c·γ/V. At 300 K, Cv = 2.3149 k per atom and V = 13.896 Å³ per atom, so Cv/V = 2.3000 MPa/K.

| Direction | γ, weighted by heat capacity | Thermal pressure's slope (MPa/K) | α (10⁻⁶/K) |
| --- | --- | --- | --- |
| xx | 0.600 | 1.379 | 3.56 |
| yy | 0.533 | 1.225 | 2.05 |
| zz | 0.804 | 1.849 | 5.63 |
| yz | −0.064 | −0.146 | −1.19 |
| xz | 0.065 | 0.150 | 1.93 |
| xy | 0.094 | 0.217 | 2.26 |

The first three add up to a volume coefficient of 11.2×10⁻⁶/K, and the shears are engineering strains. The tensor's principal values are 1.2, 4.0, 6.0×10⁻⁶/K. Zero-point motion alone swells the static cell by 0.60% in volume. The heat capacity at constant pressure adds T·V·α·C·α, which is 0.0057 k per atom at 300 K.

| T (K) | γ = αBV/Cv | α along a (10⁻⁶/K) | along b | along c | α volume | Volume over the static one (%) | Cp (J/(K mol of atoms)) |
| --- | --- | --- | --- | --- | --- | --- | --- |
| 30 | 0.514 | −0.12 | −0.10 | 0.67 | 1.09 | 0.599 | 2.308 |
| 40 | 0.444 | −0.17 | −0.05 | 0.95 | 1.36 | 0.600 | 3.311 |
| 50 | 0.411 | −0.14 | −0.03 | 1.20 | 1.64 | 0.601 | 4.330 |
| 75 | 0.400 | 0.18 | −0.01 | 1.76 | 2.52 | 0.606 | 6.842 |
| 100 | 0.424 | 0.62 | 0.10 | 2.27 | 3.57 | 0.614 | 9.134 |
| 125 | 0.456 | 1.08 | 0.28 | 2.74 | 4.68 | 0.624 | 11.142 |
| 150 | 0.489 | 1.53 | 0.53 | 3.17 | 5.80 | 0.637 | 12.881 |
| 200 | 0.549 | 2.35 | 1.07 | 3.94 | 7.94 | 0.672 | 15.678 |
| 250 | 0.597 | 3.03 | 1.60 | 4.57 | 9.77 | 0.716 | 17.754 |
| 300 | 0.633 | 3.56 | 2.05 | 5.07 | 11.24 | 0.769 | 19.294 |
| 350 | 0.659 | 3.97 | 2.41 | 5.46 | 12.38 | 0.828 | 20.444 |
| 400 | 0.678 | 4.27 | 2.69 | 5.76 | 13.27 | 0.892 | 21.312 |
| 450 | 0.692 | 4.51 | 2.92 | 5.99 | 13.97 | 0.961 | 21.978 |
| 500 | 0.703 | 4.70 | 3.10 | 6.17 | 14.51 | 1.032 | 22.498 |
| 600 | 0.718 | 4.96 | 3.35 | 6.43 | 15.28 | 1.181 | 23.241 |
| 700 | 0.727 | 5.13 | 3.52 | 6.60 | 15.79 | 1.337 | 23.737 |
| 800 | 0.734 | 5.25 | 3.64 | 6.72 | 16.14 | 1.496 | 24.086 |
| 900 | 0.738 | 5.33 | 3.72 | 6.80 | 16.38 | 1.659 | 24.344 |
| 1000 | 0.741 | 5.39 | 3.79 | 6.86 | 16.57 | 1.824 | 24.543 |

Under 30 K the mesh is too coarse for the few modes that count.

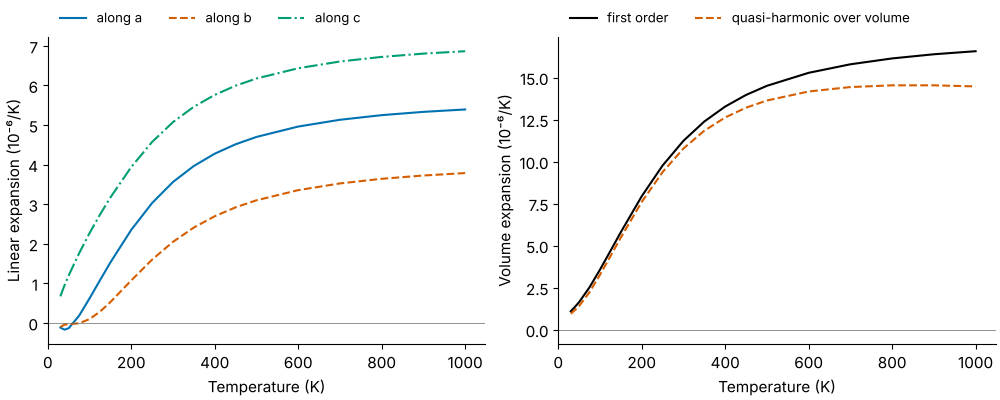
The coefficients of thermal expansion of S33, along the conventional cell's axes to first order (left) and of its volume (right). The quasi-harmonic curve ends where its least free energy leaves the volumes in the fit, or at 1,000 K.

#### The quasi-harmonic approximation over volume

At each of these volumes the cell's shape and the atoms were relaxed in the static potential, and the phonons were calculated again. Energies are in meV per atom, the static one being measured from the static minimum.

| Change (%) | Volume (Å³/atom) | Static energy | Static pressure (GPa) | Lowest mode (THz) | Mean (THz) | Phonons' free energy at 0 K | 300 K | 600 K | 900 K | In the fit |
| --- | --- | --- | --- | --- | --- | --- | --- | --- | --- | --- |
| −3.5 | 13.409 | 7.12 | 5.012 | 0.27 | 10.765 | 66.78 | 31.53 | −63.78 | −195.73 | yes |
| −2.0 | 13.618 | 2.19 | 2.609 | 0.26 | 10.578 | 65.62 | 29.83 | −66.50 | −199.60 | yes |
| −1.0 | 13.757 | 0.57 | 1.325 | 0.27 | 10.482 | 65.02 | 28.99 | −67.80 | −201.43 | yes |
| 0.0 | 13.896 | 0.00 | 0.000 | 0.28 | 10.378 | 64.38 | 28.29 | −68.81 | −202.82 | yes |
| 1.0 | 14.035 | 0.55 | −1.241 | 0.23 | 10.269 | 63.71 | 27.21 | −70.56 | −205.32 | yes |
| 2.0 | 14.174 | 2.13 | −2.409 | 0.29 | 10.169 | 63.08 | 26.64 | −71.33 | −206.35 | yes |
| 3.5 | 14.382 | 6.39 | −4.119 | 0.29 | 10.003 | 62.05 | 25.32 | −73.38 | −209.24 | yes |
| 5.0 | 14.591 | 12.79 | −5.712 | 0.29 | 9.833 | 61.00 | 23.84 | −75.76 | −212.63 | no |
| 7.0 | 14.868 | 24.38 | −7.616 | 0.29 | 9.612 | 59.63 | 21.87 | −78.95 | −217.19 | no |
| 9.5 | 15.216 | 41.77 | −9.257 | 0.26 | 9.397 | 58.29 | 19.73 | −82.47 | −222.24 | no |

Modes that are imaginary or under 0.1 THz are left out of the sums, and take their entropy with them. So the fit uses the longest run of volumes round the static one in which a real lowest mode keeps a third of its frequency, the share that is left out changes by under 0.05%, the cell relaxed, and the results lie on smooth curves.

The static energy is fitted by a third-order Birch–Murnaghan curve, which gives the calculated pressures within 0.15 GPa, and the phonons' free energy by a parabola, which misses it at 300 K by at most 0.144 meV per atom. Their sum F is least at the equilibrium volume. There B = V·∂²F/∂V², α = (∂s/∂V)/B with s the entropy, and Cp = Cv + T·V·B·α².

| T (K) | Volume (Å³/atom) | B (GPa) | α volume (10⁻⁶/K) | The same to first order | Cp (J/(K mol of atoms)) |
| --- | --- | --- | --- | --- | --- |
| 0 | 13.9782 | 124.4 | 0.0 | 0.0 | 0.000 |
| 50 | 13.9787 | 124.8 | 1.4 | 1.6 | 4.344 |
| 75 | 13.9794 | 125.1 | 2.2 | 2.5 | 6.865 |
| 100 | 13.9804 | 125.5 | 3.3 | 3.6 | 9.166 |
| 125 | 13.9816 | 125.8 | 4.4 | 4.7 | 11.182 |
| 150 | 13.9833 | 126.1 | 5.5 | 5.8 | 12.927 |
| 200 | 13.9879 | 126.6 | 7.6 | 7.9 | 15.733 |
| 250 | 13.9940 | 127.0 | 9.4 | 9.8 | 17.812 |
| 300 | 14.0010 | 127.4 | 10.8 | 11.2 | 19.350 |
| 350 | 14.0088 | 127.8 | 11.8 | 12.4 | 20.495 |
| 400 | 14.0176 | 128.2 | 12.6 | 13.3 | 21.357 |
| 450 | 14.0266 | 128.5 | 13.2 | 14.0 | 22.015 |
| 500 | 14.0361 | 128.9 | 13.6 | 14.5 | 22.527 |
| 600 | 14.0555 | 129.5 | 14.2 | 15.3 | 23.254 |
| 700 | 14.0757 | 130.2 | 14.4 | 15.8 | 23.733 |
| 800 | 14.0961 | 130.8 | 14.5 | 16.1 | 24.066 |
| 900 | 14.1165 | 131.5 | 14.5 | 16.4 | 24.306 |
| 1000 | 14.1372 | 132.2 | 14.5 | 16.6 | 24.487 |

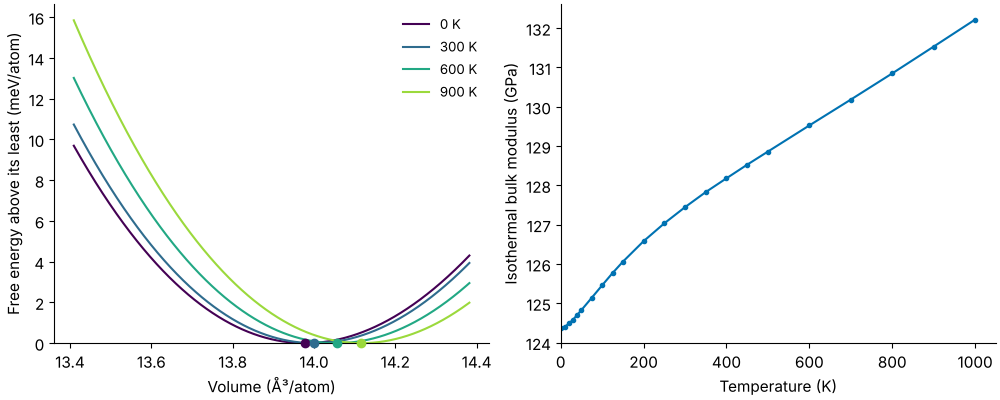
The fitted quasi-harmonic free energy of S33 against volume, each curve measured from its own lowest value, with a dot on each minimum that lies inside the range (left). The bulk modulus is the curvature at the minimum (right).

#### Error bars

The first-order calculation was repeated with a supercell of 1380 atoms, a mesh of 6×4×4 and strains of ±1.0%. Its lowest mode is 0.42 THz. At 300 K the two runs give the following.

| Run | α along a (10⁻⁶/K) | along b | along c | α volume | γ = αBV/Cv | Static B (GPa) | Cp (J/(K mol of atoms)) | Entropy (J/(K mol of atoms)) |
| --- | --- | --- | --- | --- | --- | --- | --- | --- |
| Main | 3.56 | 2.05 | 5.07 | 11.24 | 0.63 | 129.52 | 19.29 | 23.17 |
| Repeated | 14.71 | −0.23 | 4.37 | 17.92 | 0.97 | 125.01 | 19.39 | 23.17 |

| Value | Source | Arithmetic | Change |
| --- | --- | --- | --- |
| Volume expansion, first order (10⁻⁶/K) | supercell, mesh and strain | 17.92 − 11.24 | 6.68 |
| Volume expansion, first order (10⁻⁶/K) | the two theories | 10.78 − 11.24 | −0.46 |
| Volume expansion, quasi-harmonic over volume (10⁻⁶/K) | the two theories | 11.24 − 10.78 | 0.46 |
| Grüneisen parameter, αBV/Cv | supercell, mesh and strain | 0.97 − 0.63 | 0.34 |
| Grüneisen parameter, αBV/Cv | the two theories | −0.46 × 0.0563, which is BV/Cv in 10⁶ K | −0.03 |
| Cp (J/(K mol of atoms)) | supercell, mesh and strain | 19.39 − 19.29 | 0.10 |
| Cp (J/(K mol of atoms)) | the expansion's bar | 2 × 6.70/11.24 × 0.05, which is Cp − Cv | 0.06 |
| Vibrational entropy (J/(K mol of atoms)) | supercell, mesh and strain | 23.17 − 23.17 | 0.00 |
| Static bulk modulus (GPa) | supercell, mesh and strain | 125.01 − 129.52 | −4.51 |

A value's bar is the root of the sum of the squares of its changes, and at least one in the last place that is printed.

### The polymorph's values

| At 300 K | Value | Error bar | The bar covers |
| --- | --- | --- | --- |
| Volume expansion, first order (10⁻⁶/K) | 11.2 | ±6.7 | supercell, mesh and strain; the two theories |
| Volume expansion, quasi-harmonic over volume (10⁻⁶/K) | 10.8 | ±0.5 | the two theories |
| Grüneisen parameter, αBV/Cv | 0.63 | ±0.34 | supercell, mesh and strain; the two theories |
| Cp (J/(K mol of atoms)) | 19.29 | ±0.12 | supercell, mesh and strain; the expansion's bar |
| Vibrational entropy (J/(K mol of atoms)) | 23.17 | ±0.01 | supercell, mesh and strain |
| Static bulk modulus (GPa) | 129.5 | ±4.5 | supercell, mesh and strain |
| Bulk modulus, quasi-harmonic over volume (GPa) | 127.4 | not calculated | nothing |
| Cp (J/(g K)) | 0.320 | ±0.002 | supercell, mesh and strain; the expansion's bar |
| Debye temperature of the hot limit, from the mean square frequency (K) | 777 | not calculated | nothing |

The linear expansion of S33 at 300 K, to first order and in 10⁻⁶/K, is:

| Run | Along a | Along b | Along c | Least principal value | Middle | Greatest |
| --- | --- | --- | --- | --- | --- | --- |
| Main | 3.6 | 2.0 | 5.1 | 1.2 | 4.0 | 6.0 |
| Repeated with other settings | 14.7 | −0.2 | 4.4 | −0.5 | 3.7 | 14.8 |

As a test, six supercells were drawn from the harmonic phonons' own distribution of displacements, with zero-point motion. This is the rms force that the harmonic constants miss in them, as a share of the whole, at the first of 100, 300 and 600 K where it passes 40%. The test's supercell is smaller than the phonons', and has harmonic constants of its own. A large share need not shift an element's mean frequency much.

| T (K) | All atoms of S33 | O | K | Ag | Sb | Hg | Tl |
| --- | --- | --- | --- | --- | --- | --- | --- |
| 300 | 22% | 19% | 27% | 51% | 21% | 52% | 46% |

No bar covers anharmonicity beyond the quasi-harmonic level or the functional's error. The two runs' linear values differ by over half of their range, so the anisotropy isn't resolved. For Hg in S33 52% of the rms force isn't harmonic at 300 K, so that element's motion is rough from there. No separate long-range electric term is added to the phonons, so the splitting of longitudinal from transverse optical modes is missing at Γ and rough near it. Values above room temperature assume that the phase survives.

The quasi-harmonic bulk modulus rises on warming here, which is suspect. The scan over volume keeps the shape of least static energy at each volume, and not that of least free energy. In another structure, where that was tested by freeing all six strains, it had left the expansion above 300 K too low. So the quasi-harmonic values are rough, most of all when hot.



Further known sources of error: the size of the finite steps or strains.

## Powder patterns and thermal motion of polymorph S33

DFT here is VASP in r²SCAN+rVV10.

The phonons here are calculated in the learned interatomic potential that was used for the structure search.

A powder pattern is how a laboratory would recognise the phase. The lines' places follow from the cell by Bragg's law, λ = 2d sin θ, and their strengths from the structure factor F = Σ f·exp(−2π² g·U·g)·exp(2πi g·r), summed over the atoms. Here g is the reciprocal vector of length 1/d, r an atom's place, U its tensor of mean square displacements, and f its scattering strength. For X-rays f starts at the atomic number and falls with sin θ/λ, and for neutrons it's a fixed length, which doesn't grow with the atomic number. Both come from standard tables for neutral, natural atoms. The wavelength is set to λ = 1.5406 Å (copper Kα₁) throughout.

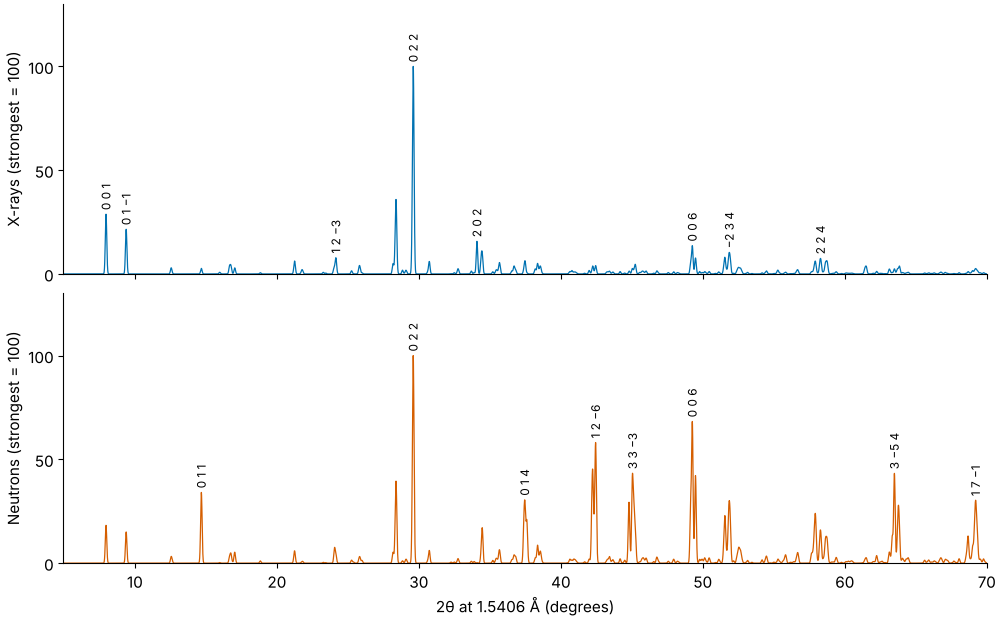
The calculated powder pattern of S33, for X-rays (top) and neutrons (bottom). Lines are given a full width of 0.12°, and some strong peaks are labelled, in the conventional cell of S33, by the reflection that adds the most at their top.

### Polymorph S33

DFT's static cell, in P1, has a = 7.391, b = 10.379 and c = 12.728 Å, with α = 114.0°, β = 106.4° and γ = 90.1°. The thermal strain comes from the learned potential's phonons in twelve strained cells. To first order it is the elastic compliance times Σ E·γ/V, where E is a mode's energy with its zero-point part, γ its Grüneisen tensor and V the volume. At 300 K that gives 0.25%, 0.21% and 0.30% along a, b and c. The cell then has a = 7.410, b = 10.400 and c = 12.766 Å, with α = 114.0°, β = 106.4° and γ = 90.0°, which is 0.8% larger in volume. The fractional coordinates are left as DFT's.

#### Thermal motion

An atom of mass m has U = Σ E·e·e*/(m·ω²), averaged over the mesh's wave vectors and summed over the branches, where E is a mode's energy with its zero-point part and e the atom's part of its eigenvector. These come from the learned potential's harmonic phonons, on a mesh of 8×6×6. A finite mesh misses a little of the longest waves' motion. At 300 K the distinct sites have the following, in Å², with B = 8π²U for the mean.

| Element and Wyckoff letter | x | y | z | Least U | Middle | Greatest | Mean U | B |
| --- | --- | --- | --- | --- | --- | --- | --- | --- |
| O a | 0.4989 | 0.0615 | 0.9971 | 0.0033 | 0.0058 | 0.0100 | 0.0063 | 0.50 |
| O a | 0.4949 | 0.4534 | 0.9886 | 0.0035 | 0.0066 | 0.0112 | 0.0071 | 0.56 |
| O a | 0.7058 | 0.6532 | 0.7936 | 0.0034 | 0.0062 | 0.0145 | 0.0080 | 0.63 |
| O a | 0.2978 | 0.8544 | 0.2024 | 0.0034 | 0.0064 | 0.0115 | 0.0071 | 0.56 |
| O a | 0.9105 | 0.8616 | 0.2023 | 0.0033 | 0.0064 | 0.0150 | 0.0083 | 0.65 |
| O a | 0.0938 | 0.6522 | 0.7922 | 0.0033 | 0.0064 | 0.0142 | 0.0080 | 0.63 |
| O a | 0.8669 | 0.5717 | 0.1291 | 0.0034 | 0.0065 | 0.0129 | 0.0076 | 0.60 |
| O a | 0.1275 | 0.4373 | 0.8641 | 0.0034 | 0.0062 | 0.0128 | 0.0075 | 0.59 |
| O a | 0.9998 | 0.3119 | 0.9978 | 0.0033 | 0.0061 | 0.0090 | 0.0061 | 0.48 |
| O a | 0.9980 | 0.7004 | 0.9968 | 0.0033 | 0.0064 | 0.0085 | 0.0061 | 0.48 |
| O a | 0.2570 | 0.5710 | 0.1231 | 0.0034 | 0.0055 | 0.0136 | 0.0075 | 0.59 |
| O a | 0.7415 | 0.4391 | 0.8660 | 0.0034 | 0.0060 | 0.0131 | 0.0075 | 0.59 |
| O a | 0.8363 | 0.3941 | 0.6621 | 0.0034 | 0.0064 | 0.0120 | 0.0072 | 0.57 |
| O a | 0.8339 | 0.7831 | 0.6561 | 0.0038 | 0.0068 | 0.0073 | 0.0060 | 0.47 |
| O a | 0.0326 | 0.9902 | 0.4662 | 0.0035 | 0.0064 | 0.0112 | 0.0070 | 0.56 |
| O a | 0.6324 | 0.1915 | 0.8689 | 0.0033 | 0.0061 | 0.0104 | 0.0066 | 0.52 |
| O a | 0.2365 | 0.1880 | 0.8619 | 0.0033 | 0.0060 | 0.0090 | 0.0061 | 0.48 |
| O a | 0.4259 | 0.9889 | 0.4602 | 0.0032 | 0.0062 | 0.0128 | 0.0074 | 0.58 |
| O a | 0.2103 | 0.9000 | 0.7942 | 0.0033 | 0.0060 | 0.0092 | 0.0062 | 0.49 |
| O a | 0.4594 | 0.7691 | 0.5311 | 0.0035 | 0.0065 | 0.0110 | 0.0070 | 0.55 |
| O a | 0.3368 | 0.6385 | 0.6610 | 0.0037 | 0.0065 | 0.0170 | 0.0091 | 0.72 |
| O a | 0.3450 | 0.0367 | 0.6639 | 0.0034 | 0.0065 | 0.0112 | 0.0070 | 0.55 |
| O a | 0.5980 | 0.9035 | 0.7960 | 0.0033 | 0.0059 | 0.0096 | 0.0063 | 0.49 |
| O a | 0.0817 | 0.7759 | 0.5368 | 0.0033 | 0.0062 | 0.0141 | 0.0079 | 0.62 |
| O a | 0.1649 | 0.7278 | 0.3312 | 0.0034 | 0.0063 | 0.0120 | 0.0073 | 0.57 |
| O a | 0.1708 | 0.1257 | 0.3415 | 0.0037 | 0.0068 | 0.0078 | 0.0061 | 0.48 |
| O a | 0.3688 | 0.3218 | 0.1250 | 0.0033 | 0.0063 | 0.0111 | 0.0069 | 0.55 |
| O a | 0.9663 | 0.5237 | 0.5260 | 0.0035 | 0.0065 | 0.0124 | 0.0075 | 0.59 |
| O a | 0.5780 | 0.5260 | 0.5347 | 0.0033 | 0.0062 | 0.0132 | 0.0076 | 0.60 |
| O a | 0.7586 | 0.3242 | 0.1295 | 0.0033 | 0.0063 | 0.0090 | 0.0062 | 0.49 |
| O a | 0.5418 | 0.2363 | 0.4620 | 0.0035 | 0.0063 | 0.0120 | 0.0073 | 0.57 |
| O a | 0.7911 | 0.1053 | 0.2001 | 0.0034 | 0.0061 | 0.0090 | 0.0062 | 0.49 |
| O a | 0.6643 | 0.9760 | 0.3311 | 0.0036 | 0.0066 | 0.0153 | 0.0085 | 0.67 |
| O a | 0.6568 | 0.3691 | 0.3296 | 0.0033 | 0.0065 | 0.0122 | 0.0074 | 0.58 |
| O a | 0.9247 | 0.2374 | 0.4599 | 0.0033 | 0.0062 | 0.0138 | 0.0078 | 0.61 |
| O a | 0.4004 | 0.1047 | 0.1974 | 0.0033 | 0.0058 | 0.0092 | 0.0061 | 0.48 |
| K a | 0.7024 | 0.8481 | 0.9985 | 0.0076 | 0.0076 | 0.0776 | 0.0309 | 2.44 |
| K a | 0.2850 | 0.8528 | 0.9965 | 0.0072 | 0.0072 | 0.0850 | 0.0331 | 2.62 |
| K a | 0.9306 | 0.0378 | 0.8468 | 0.0069 | 0.0076 | 0.0354 | 0.0166 | 1.31 |
| K a | 0.0721 | 0.1986 | 0.1549 | 0.0069 | 0.0074 | 0.0333 | 0.0159 | 1.25 |
| Ag a | 0.0959 | 0.2015 | 0.6654 | 0.0117 | 0.0140 | 0.0267 | 0.0175 | 1.38 |
| Ag a | 0.8749 | 0.5413 | 0.3188 | 0.0102 | 0.0131 | 0.0364 | 0.0199 | 1.57 |
| Sb a | 0.7509 | 0.3819 | 0.9984 | 0.0023 | 0.0032 | 0.0033 | 0.0030 | 0.23 |
| Sb a | 0.9179 | 0.5470 | 0.8288 | 0.0023 | 0.0031 | 0.0032 | 0.0029 | 0.23 |
| Sb a | 0.0773 | 0.7153 | 0.1644 | 0.0023 | 0.0031 | 0.0035 | 0.0030 | 0.23 |
| Sb a | 0.2473 | 0.3775 | 0.9937 | 0.0023 | 0.0032 | 0.0032 | 0.0029 | 0.23 |
| Sb a | 0.0921 | 0.7091 | 0.6634 | 0.0024 | 0.0032 | 0.0035 | 0.0030 | 0.24 |
| Sb a | 0.2508 | 0.8839 | 0.4972 | 0.0023 | 0.0033 | 0.0035 | 0.0030 | 0.24 |
| Sb a | 0.4194 | 0.0465 | 0.8300 | 0.0023 | 0.0029 | 0.0030 | 0.0027 | 0.22 |
| Sb a | 0.5844 | 0.7140 | 0.6660 | 0.0024 | 0.0032 | 0.0040 | 0.0032 | 0.25 |
| Sb a | 0.4176 | 0.0460 | 0.3285 | 0.0024 | 0.0031 | 0.0036 | 0.0030 | 0.24 |
| Sb a | 0.5798 | 0.2142 | 0.1636 | 0.0023 | 0.0030 | 0.0031 | 0.0028 | 0.22 |
| Sb a | 0.7537 | 0.3840 | 0.4965 | 0.0023 | 0.0032 | 0.0033 | 0.0029 | 0.23 |
| Sb a | 0.9107 | 0.0459 | 0.3315 | 0.0024 | 0.0031 | 0.0034 | 0.0030 | 0.23 |
| Hg a | 0.5556 | 0.6711 | 0.2362 | 0.0048 | 0.0282 | 0.0443 | 0.0258 | 2.03 |
| Hg a | 0.4085 | 0.4314 | 0.7772 | 0.0058 | 0.0195 | 0.0211 | 0.0154 | 1.22 |
| Hg a | 0.7521 | 0.7892 | 0.4632 | 0.0064 | 0.0151 | 0.0325 | 0.0180 | 1.42 |
| Hg a | 0.2733 | 0.3177 | 0.5427 | 0.0062 | 0.0154 | 0.0233 | 0.0150 | 1.18 |
| Tl a | 0.6916 | 0.1510 | 0.6463 | 0.0109 | 0.0166 | 0.0238 | 0.0171 | 1.35 |
| Tl a | 0.2977 | 0.5060 | 0.3627 | 0.0094 | 0.0144 | 0.0840 | 0.0359 | 2.84 |

| T (K) | Mean U of O | Mean U of K | Mean U of Ag | Mean U of Sb | Mean U of Hg | Mean U of Tl |
| --- | --- | --- | --- | --- | --- | --- |
| 0 | 0.0031 | 0.0038 | 0.0023 | 0.0008 | 0.0017 | 0.0020 |
| 100 | 0.0038 | 0.0089 | 0.0066 | 0.0012 | 0.0064 | 0.0090 |
| 200 | 0.0053 | 0.0164 | 0.0126 | 0.0021 | 0.0124 | 0.0177 |
| 300 | 0.0071 | 0.0241 | 0.0187 | 0.0030 | 0.0185 | 0.0265 |
| 400 | 0.0090 | 0.0320 | 0.0248 | 0.0039 | 0.0247 | 0.0353 |
| 600 | 0.0131 | 0.0478 | 0.0372 | 0.0057 | 0.0370 | 0.0529 |
| 900 | 0.0192 | 0.0715 | 0.0557 | 0.0086 | 0.0555 | 0.0794 |

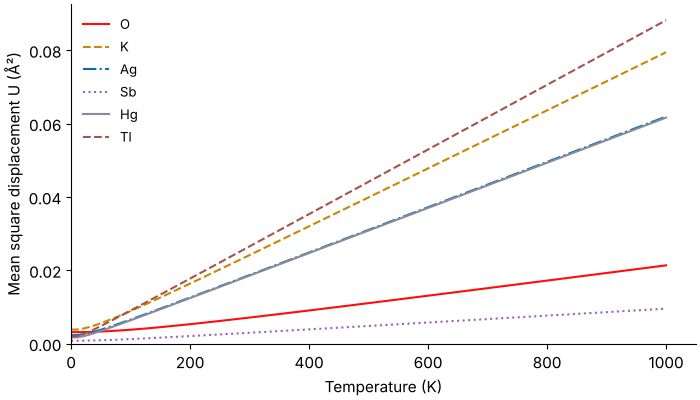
The harmonic mean square displacement along one direction in S33, averaged over directions and over each element's atoms. What remains at 0 K is zero-point motion.

#### The strongest X-ray line, worked through

For 0 2 2, d = 3.0139 Å, so 2θ = 29.62° and sin θ/λ = 0.1659 per Å. Each element's sum is over its atoms in the calculated cell of 60, and holds their phases and thermal factors.

| Element | f (electrons) | Sum, real part | Imaginary part |
| --- | --- | --- | --- |
| O | 6.20 | −0.079 | 0.502 |
| K | 14.76 | −0.772 | −3.683 |
| Ag | 40.21 | −0.281 | −1.924 |
| Sb | 43.05 | 0.340 | −11.910 |
| Hg | 70.89 | −1.613 | −1.387 |
| Tl | 71.59 | −0.871 | −1.474 |

Adding f times each sum gives |F| = 865.2 electrons. The line's strength is |F|² times the number of equivalent reflections, 2, times the Lorentz and polarisation factor (1 + cos²2θ)/(sin²θ·cos θ) = 27.8. Neutrons have the same form without the factor 1 + cos²2θ.

#### Lines

From 2θ = 3.1° to 70°, 479 distinct reflections reach 1% of the strongest for X-rays or for neutrons. These are the 150 strongest. Reflections that overlap are listed apart.

| h k l | d (Å) | 2θ (°) | Equivalents | X-ray F (electrons) | X-ray strength (strongest = 100) | Neutron F (fm) | Neutron strength (strongest = 100) |
| --- | --- | --- | --- | --- | --- | --- | --- |
| 0 0 1 | 11.0898 | 7.97 | 2 | 219.7 | 95.4 | 27.3 | 64.7 |
| 0 1 0 | 9.4189 | 9.38 | 2 | 149.3 | 31.7 | 19.1 | 22.9 |
| 0 1 −1 | 9.4137 | 9.39 | 2 | 167.2 | 39.7 | 22.1 | 30.5 |
| 1 0 0 | 7.0457 | 12.55 | 2 | 108.9 | 9.4 | 16.8 | 9.9 |
| 1 −1 0 | 6.0357 | 14.66 | 2 | 45.1 | 1.2 | 29.8 | 22.9 |
| 1 1 −1 | 6.0339 | 14.67 | 2 | 59.2 | 2.0 | 31.3 | 25.3 |
| 0 1 1 | 6.0278 | 14.68 | 2 | 82.2 | 3.9 | 40.0 | 41.4 |
| 0 1 −2 | 6.0238 | 14.69 | 2 | 58.8 | 2.0 | 36.5 | 34.4 |
| −1 1 1 | 5.2871 | 16.75 | 2 | 121.3 | 6.5 | 20.4 | 8.3 |
| 0 2 −1 | 5.2001 | 17.04 | 2 | 142.9 | 8.7 | 28.0 | 15.1 |
| 1 2 −2 | 4.1754 | 21.26 | 2 | 189.6 | 9.6 | 27.4 | 9.4 |
| 0 0 3 | 3.6966 | 24.05 | 2 | 13.6 | 0.0 | 39.8 | 15.6 |
| −1 2 1 | 3.6825 | 24.15 | 2 | 242.5 | 12.1 | 30.6 | 9.1 |
| 1 2 −3 | 3.6798 | 24.17 | 2 | 254.1 | 13.3 | 22.7 | 5.0 |
| −2 1 2 | 3.1470 | 28.34 | 2 | 302.5 | 13.4 | 48.6 | 17.0 |
| 2 1 −3 | 3.1460 | 28.35 | 2 | 344.0 | 17.4 | 56.0 | 22.6 |
| −1 1 3 | 3.1434 | 28.37 | 2 | 239.2 | 8.4 | 31.4 | 7.1 |
| 1 1 −4 | 3.1420 | 28.38 | 2 | 289.7 | 12.3 | 39.5 | 11.2 |
| 1 −3 1 | 3.1404 | 28.40 | 2 | 444.3 | 28.8 | 69.2 | 34.3 |
| 1 3 −2 | 3.1397 | 28.40 | 2 | 478.2 | 33.4 | 74.9 | 40.2 |
| 0 3 0 | 3.1396 | 28.40 | 2 | 261.3 | 10.0 | 43.3 | 13.4 |
| 0 3 −3 | 3.1379 | 28.42 | 2 | 273.4 | 10.9 | 44.4 | 14.1 |
| 1 −3 0 | 3.0193 | 29.56 | 2 | 210.3 | 5.9 | 34.2 | 7.8 |
| 2 −2 0 | 3.0178 | 29.58 | 2 | 803.0 | 86.4 | 121.9 | 98.7 |
| 2 2 −2 | 3.0169 | 29.59 | 2 | 786.8 | 82.9 | 119.8 | 95.2 |
| 0 2 2 | 3.0139 | 29.62 | 2 | 865.2 | 100.0 | 122.9 | 100.0 |
| 0 2 −4 | 3.0119 | 29.64 | 2 | 817.3 | 89.1 | 115.4 | 88.1 |
| −2 2 1 | 2.9072 | 30.73 | 2 | 303.6 | 11.4 | 45.2 | 12.6 |
| 2 2 −3 | 2.9058 | 30.74 | 2 | 261.1 | 8.4 | 38.0 | 8.9 |
| 2 0 2 | 2.6279 | 34.09 | 2 | 727.4 | 52.2 | 13.4 | 0.9 |
| 2 0 −4 | 2.6059 | 34.39 | 2 | 486.0 | 22.9 | 53.3 | 14.2 |
| 0 4 −2 | 2.6000 | 34.47 | 2 | 531.2 | 27.2 | 106.1 | 56.2 |
| 2 −3 1 | 2.5169 | 35.64 | 2 | 241.9 | 5.2 | 40.0 | 7.5 |
| 0 2 3 | 2.4472 | 36.69 | 2 | 288.3 | 7.0 | 41.3 | 7.6 |
| −3 1 1 | 2.4033 | 37.39 | 2 | 177.1 | 2.5 | 78.4 | 26.4 |
| 3 1 −2 | 2.4029 | 37.39 | 2 | 196.0 | 3.1 | 76.1 | 24.9 |
| 2 3 −1 | 2.3991 | 37.46 | 2 | 61.6 | 0.3 | 55.5 | 13.2 |
| 2 −3 2 | 2.3990 | 37.46 | 2 | 43.6 | 0.2 | 57.0 | 13.9 |
| 0 1 4 | 2.3984 | 37.47 | 2 | 276.9 | 6.1 | 71.6 | 21.9 |
| 1 3 1 | 2.3980 | 37.47 | 2 | 174.4 | 2.4 | 59.8 | 15.3 |
| 0 1 −5 | 2.3976 | 37.48 | 2 | 290.3 | 6.7 | 52.8 | 11.9 |
| 1 −3 4 | 2.3968 | 37.49 | 2 | 228.7 | 4.2 | 55.7 | 13.2 |
| −2 3 1 | 2.3914 | 37.58 | 2 | 68.4 | 0.4 | 73.3 | 22.9 |
| 2 3 −4 | 2.3900 | 37.60 | 2 | 67.1 | 0.4 | 76.1 | 24.6 |
| −1 3 2 | 2.3899 | 37.61 | 2 | 63.4 | 0.3 | 55.8 | 13.2 |
| 1 3 −5 | 2.3881 | 37.64 | 2 | 78.4 | 0.5 | 57.4 | 14.0 |
| −3 1 2 | 2.3449 | 38.36 | 2 | 260.3 | 5.2 | 44.2 | 8.0 |
| 1 0 4 | 2.3444 | 38.36 | 2 | 244.8 | 4.6 | 48.8 | 9.8 |
| 1 0 −5 | 2.3326 | 38.57 | 2 | 354.0 | 9.4 | 61.4 | 15.3 |
| 3 −2 1 | 2.1405 | 42.19 | 2 | 153.4 | 1.5 | 101.1 | 35.4 |
| 3 2 −1 | 2.1403 | 42.19 | 2 | 154.7 | 1.5 | 102.4 | 36.3 |
| 1 2 3 | 2.1377 | 42.24 | 2 | 295.9 | 5.4 | 130.1 | 58.4 |
| 1 −2 5 | 2.1367 | 42.26 | 2 | 315.7 | 6.1 | 137.8 | 65.5 |
| −3 2 2 | 2.1319 | 42.36 | 2 | 104.1 | 0.7 | 77.9 | 20.9 |
| 3 2 −4 | 2.1310 | 42.38 | 2 | 47.4 | 0.1 | 66.1 | 15.0 |
| −1 2 4 | 2.1289 | 42.43 | 2 | 190.0 | 2.2 | 113.1 | 43.8 |
| 2 −4 1 | 2.1286 | 42.43 | 2 | 178.6 | 1.9 | 71.9 | 17.7 |
| 2 4 −3 | 2.1279 | 42.45 | 2 | 175.6 | 1.9 | 64.6 | 14.3 |
| 1 2 −6 | 2.1277 | 42.45 | 2 | 199.7 | 2.4 | 119.4 | 48.8 |
| 0 4 1 | 2.1274 | 42.46 | 2 | 216.7 | 2.9 | 112.3 | 43.2 |
| 0 4 −5 | 2.1260 | 42.49 | 2 | 218.1 | 2.9 | 113.4 | 43.9 |
| 3 1 1 | 2.0224 | 44.78 | 2 | 76.7 | 0.3 | 93.3 | 27.1 |
| 3 −1 2 | 2.0223 | 44.78 | 2 | 91.3 | 0.4 | 95.4 | 28.4 |
| 2 1 3 | 2.0208 | 44.81 | 2 | 181.3 | 1.8 | 91.4 | 26.0 |
| 2 −1 4 | 2.0205 | 44.82 | 2 | 203.6 | 2.2 | 100.1 | 31.2 |
| 3 −3 0 | 2.0119 | 45.02 | 2 | 262.9 | 3.7 | 139.9 | 60.4 |
| 3 3 −3 | 2.0113 | 45.04 | 2 | 293.2 | 4.6 | 146.6 | 66.3 |
| 0 3 3 | 2.0093 | 45.09 | 2 | 44.4 | 0.1 | 85.5 | 22.5 |
| 0 3 −6 | 2.0079 | 45.12 | 2 | 122.7 | 0.8 | 88.4 | 24.1 |
| −3 1 4 | 2.0076 | 45.13 | 2 | 99.2 | 0.5 | 59.8 | 11.0 |
| 3 1 −5 | 2.0071 | 45.14 | 2 | 89.1 | 0.4 | 63.9 | 12.6 |
| −2 1 5 | 2.0060 | 45.16 | 2 | 204.3 | 2.2 | 72.2 | 16.0 |
| 2 1 −6 | 2.0054 | 45.18 | 2 | 193.6 | 2.0 | 89.6 | 24.6 |
| 0 5 −1 | 2.0027 | 45.24 | 2 | 223.6 | 2.6 | 80.5 | 19.8 |
| 0 5 −4 | 2.0019 | 45.26 | 2 | 223.9 | 2.6 | 77.3 | 18.3 |
| 1 0 −6 | 1.9415 | 46.75 | 2 | 271.9 | 3.6 | 54.6 | 8.6 |
| 4 0 −2 | 1.8524 | 49.14 | 2 | 632.5 | 17.5 | 189.4 | 95.3 |
| 2 4 0 | 1.8485 | 49.25 | 2 | 589.3 | 15.1 | 173.2 | 79.5 |
| 0 0 6 | 1.8483 | 49.26 | 2 | 604.2 | 15.8 | 178.3 | 84.2 |
| 2 −4 4 | 1.8480 | 49.27 | 2 | 554.8 | 13.4 | 166.8 | 73.7 |
| −2 4 2 | 1.8412 | 49.46 | 2 | 539.1 | 12.5 | 171.4 | 77.3 |
| 2 4 −6 | 1.8399 | 49.50 | 2 | 589.4 | 14.9 | 178.5 | 83.7 |
| 4 −1 0 | 1.7741 | 51.47 | 2 | 269.9 | 2.9 | 56.4 | 7.8 |
| 4 1 −1 | 1.7740 | 51.47 | 2 | 305.1 | 3.7 | 63.5 | 9.9 |
| 3 3 0 | 1.7721 | 51.53 | 2 | 384.5 | 5.8 | 81.6 | 16.4 |
| 3 −3 3 | 1.7719 | 51.54 | 2 | 403.9 | 6.4 | 84.0 | 17.3 |
| 2 3 2 | 1.7712 | 51.56 | 2 | 342.8 | 4.6 | 78.5 | 15.1 |
| 1 1 5 | 1.7708 | 51.57 | 2 | 260.6 | 2.7 | 61.0 | 9.1 |
| 2 −3 5 | 1.7705 | 51.58 | 2 | 349.5 | 4.8 | 81.7 | 16.4 |
| 1 −1 6 | 1.7705 | 51.58 | 2 | 252.2 | 2.5 | 57.5 | 8.1 |
| −4 1 3 | 1.7674 | 51.68 | 2 | 295.8 | 3.4 | 61.4 | 9.2 |
| −1 1 6 | 1.7641 | 51.78 | 2 | 321.1 | 4.0 | 71.1 | 12.3 |
| 1 1 −7 | 1.7637 | 51.79 | 2 | 262.7 | 2.7 | 59.3 | 8.6 |
| 1 5 0 | 1.7629 | 51.82 | 2 | 381.7 | 5.6 | 80.7 | 15.9 |
| −3 3 3 | 1.7624 | 51.84 | 2 | 288.4 | 3.2 | 65.6 | 10.5 |
| 1 −5 5 | 1.7621 | 51.84 | 2 | 382.5 | 5.7 | 81.8 | 16.3 |
| −2 3 4 | 1.7613 | 51.87 | 2 | 374.3 | 5.4 | 81.6 | 16.2 |
| 2 −5 0 | 1.7603 | 51.90 | 2 | 286.7 | 3.2 | 67.0 | 10.9 |
| 2 3 −7 | 1.7602 | 51.91 | 2 | 354.8 | 4.9 | 81.1 | 16.0 |
| −1 5 1 | 1.7598 | 51.92 | 2 | 387.7 | 5.8 | 80.4 | 15.7 |
| 2 5 −5 | 1.7594 | 51.93 | 2 | 240.7 | 2.2 | 57.1 | 7.9 |
| 1 5 −6 | 1.7585 | 51.96 | 2 | 396.7 | 6.0 | 83.0 | 16.7 |
| 1 4 −7 | 1.7356 | 52.70 | 2 | 290.3 | 3.1 | 56.0 | 7.4 |
| 4 −3 1 | 1.5979 | 57.64 | 2 | 249.9 | 1.9 | 62.1 | 7.9 |
| −4 3 2 | 1.5932 | 57.83 | 2 | 363.7 | 4.0 | 89.6 | 16.4 |
| 4 3 −5 | 1.5925 | 57.85 | 2 | 346.6 | 3.6 | 87.7 | 15.7 |
| 3 −5 1 | 1.5913 | 57.90 | 2 | 434.8 | 5.7 | 103.3 | 21.8 |
| −1 3 5 | 1.5909 | 57.92 | 2 | 313.4 | 2.9 | 76.7 | 12.0 |
| 3 5 −4 | 1.5908 | 57.92 | 2 | 428.1 | 5.5 | 103.2 | 21.7 |
| 0 5 2 | 1.5901 | 57.95 | 2 | 288.2 | 2.5 | 79.8 | 13.0 |
| 1 3 −8 | 1.5899 | 57.96 | 2 | 258.0 | 2.0 | 63.5 | 8.2 |
| 0 5 −7 | 1.5890 | 58.00 | 2 | 280.3 | 2.4 | 75.8 | 11.7 |
| 4 2 0 | 1.5829 | 58.24 | 2 | 498.4 | 7.4 | 93.4 | 17.6 |
| 4 −2 2 | 1.5829 | 58.24 | 2 | 498.4 | 7.4 | 94.7 | 18.1 |
| 2 2 4 | 1.5812 | 58.31 | 2 | 560.1 | 9.3 | 98.7 | 19.7 |
| 2 −2 6 | 1.5807 | 58.33 | 2 | 533.8 | 8.4 | 94.8 | 18.1 |
| −4 2 4 | 1.5735 | 58.62 | 2 | 372.6 | 4.1 | 66.4 | 8.8 |
| 4 2 −6 | 1.5730 | 58.64 | 2 | 484.4 | 6.9 | 88.3 | 15.6 |
| −2 2 6 | 1.5717 | 58.70 | 2 | 340.5 | 3.4 | 61.1 | 7.4 |
| 2 2 −8 | 1.5710 | 58.72 | 2 | 500.3 | 7.3 | 91.3 | 16.6 |
| 0 6 0 | 1.5698 | 58.77 | 2 | 374.8 | 4.1 | 66.6 | 8.8 |
| −5 1 2 | 1.4672 | 63.34 | 2 | 187.7 | 0.9 | 108.5 | 21.0 |
| 5 1 −3 | 1.4671 | 63.34 | 2 | 211.0 | 1.1 | 113.9 | 23.1 |
| 3 5 −1 | 1.4644 | 63.47 | 2 | 300.6 | 2.2 | 143.8 | 36.8 |
| 3 −5 4 | 1.4642 | 63.48 | 2 | 301.7 | 2.2 | 143.5 | 36.6 |
| 0 1 7 | 1.4641 | 63.49 | 2 | 164.2 | 0.7 | 112.7 | 22.6 |
| 2 5 1 | 1.4639 | 63.50 | 2 | 240.4 | 1.4 | 113.1 | 22.7 |
| 0 1 −8 | 1.4638 | 63.50 | 2 | 112.9 | 0.3 | 96.1 | 16.4 |
| 2 −5 6 | 1.4633 | 63.53 | 2 | 269.9 | 1.8 | 121.8 | 26.3 |
| −3 5 2 | 1.4590 | 63.74 | 2 | 242.1 | 1.4 | 130.0 | 29.8 |
| −2 5 3 | 1.4585 | 63.76 | 2 | 120.7 | 0.4 | 105.9 | 19.8 |
| 3 5 −7 | 1.4581 | 63.78 | 2 | 225.5 | 1.2 | 124.0 | 27.1 |
| 2 5 −8 | 1.4574 | 63.82 | 2 | 160.6 | 0.6 | 113.7 | 22.8 |
| 1 −7 3 | 1.4568 | 63.84 | 2 | 397.4 | 3.8 | 71.2 | 8.9 |
| 1 7 −4 | 1.4567 | 63.85 | 2 | 401.1 | 3.9 | 73.2 | 9.4 |
| 2 1 6 | 1.3655 | 68.68 | 2 | 227.8 | 1.1 | 81.9 | 10.7 |
| 2 −1 7 | 1.3653 | 68.69 | 2 | 272.5 | 1.5 | 97.6 | 15.1 |
| −5 1 5 | 1.3599 | 69.00 | 2 | 241.9 | 1.2 | 90.4 | 12.9 |
| −2 1 8 | 1.3578 | 69.13 | 2 | 276.4 | 1.6 | 97.1 | 14.9 |
| 2 1 −9 | 1.3575 | 69.14 | 2 | 227.9 | 1.1 | 90.1 | 12.8 |
| −3 3 6 | 1.3568 | 69.19 | 2 | 251.0 | 1.3 | 94.2 | 14.0 |
| 2 7 −3 | 1.3564 | 69.21 | 2 | 207.3 | 0.9 | 84.3 | 11.2 |
| 2 −7 4 | 1.3563 | 69.21 | 2 | 217.8 | 1.0 | 86.0 | 11.7 |
| 1 7 −1 | 1.3563 | 69.21 | 2 | 278.6 | 1.6 | 105.8 | 17.6 |
| 3 3 −9 | 1.3560 | 69.23 | 2 | 182.3 | 0.7 | 73.5 | 8.5 |
| 1 −7 6 | 1.3558 | 69.24 | 2 | 296.3 | 1.8 | 109.7 | 18.9 |
| 2 −7 1 | 1.3551 | 69.28 | 2 | 207.0 | 0.9 | 82.5 | 10.7 |
| 1 −7 0 | 1.3549 | 69.29 | 2 | 212.0 | 0.9 | 91.6 | 13.2 |
| 2 7 −6 | 1.3545 | 69.32 | 2 | 227.8 | 1.1 | 88.5 | 12.3 |
| 1 7 −7 | 1.3541 | 69.34 | 2 | 226.1 | 1.0 | 94.1 | 13.9 |

### Limits

As a test, six supercells were drawn from the harmonic phonons' own distribution of displacements, with zero-point motion. This is the rms force that the harmonic constants miss in them, as a share of the whole, at the first of 100, 300 and 600 K where it passes 40%. The test's supercell is smaller than the phonons', and has harmonic constants of its own. A large share need not shift an element's mean frequency much.

| T (K) | All atoms of S33 | O | K | Ag | Sb | Hg | Tl |
| --- | --- | --- | --- | --- | --- | --- | --- |
| 300 | 22% | 19% | 27% | 51% | 21% | 52% | 46% |

Texture, absorption, anomalous scattering and diffuse scattering are left out. Neutrons are strongly absorbed by natural Hg, and that absorption is left out. For Hg in S33 52% of the rms force isn't harmonic at 300 K, so that element's motion is rough from there. No separate long-range electric term is added to the phonons, so the splitting of longitudinal from transverse optical modes is missing at Γ and rough near it.

The expansion behind the warm cell proved to hang on the size of the strains used to find it, so that cell and its lines' angles are rough.

## Local structure and the atoms' vibrations of polymorph S33

The phonons here are calculated in the learned interatomic potential that was used for the structure search.

Total scattering and X-ray absorption fine structure see distances between atoms, blurred by vibration. Neighbours tend to move together, so the blur is less than their separate motions would give. For two atoms joined by the unit vector d, the mean square relative displacement is σ² = d·U₁·d + d·U₂·d − 2⟨(d·u₁)(d·u₂)⟩, where U is an atom's own mean square displacement and the last term is summed over all the phonons with their phases.

### Polymorph S33

The phonons are the learned potential's, from a supercell of 2880 atoms and a mesh of 8×6×6 wave vectors. Distances are those of its static structure, with no thermal expansion.

#### Near contacts

Each row is a set of contacts that symmetry makes equal, in the first shell of its two elements. Two elements are listed if their shortest distance is within 1.25 times the larger of their nearest-neighbour distances. A shell ends at the widest gap in their distances that begins within 1.35 times the shortest. σ² is in Å². The last column is the share of the two atoms' separate motion at 300 K that their moving together removes.

| Pair | Length (Å) | In the primitive cell | σ² at 20 K | σ² at 100 K | σ² at 200 K | σ² at 300 K | σ² at 450 K | σ² at 600 K | Correlation |
| --- | --- | --- | --- | --- | --- | --- | --- | --- | --- |
| K–O | 2.551 | 1 | 0.0046 | 0.0049 | 0.0062 | 0.0081 | 0.0112 | 0.0144 | 44% |
| K–O | 2.561 | 1 | 0.0046 | 0.0050 | 0.0064 | 0.0083 | 0.0115 | 0.0149 | 42% |
| K–O | 2.569 | 1 | 0.0047 | 0.0050 | 0.0065 | 0.0084 | 0.0117 | 0.0152 | 41% |
| K–O | 2.582 | 1 | 0.0047 | 0.0051 | 0.0066 | 0.0087 | 0.0121 | 0.0156 | 40% |
| K–O | 2.586 | 1 | 0.0048 | 0.0052 | 0.0067 | 0.0088 | 0.0123 | 0.0159 | 41% |
| K–O | 2.590 | 1 | 0.0047 | 0.0050 | 0.0065 | 0.0084 | 0.0117 | 0.0152 | 39% |
| K–O | 2.599 | 1 | 0.0048 | 0.0052 | 0.0068 | 0.0089 | 0.0125 | 0.0162 | 39% |
| K–O | 2.601 | 1 | 0.0048 | 0.0052 | 0.0067 | 0.0087 | 0.0122 | 0.0158 | 40% |
| K–O | 2.630 | 1 | 0.0050 | 0.0054 | 0.0071 | 0.0094 | 0.0132 | 0.0172 | 36% |
| K–O | 2.633 | 1 | 0.0053 | 0.0062 | 0.0086 | 0.0115 | 0.0164 | 0.0214 | 40% |
| K–O | 2.643 | 1 | 0.0051 | 0.0056 | 0.0074 | 0.0097 | 0.0137 | 0.0178 | 34% |
| K–O | 2.643 | 1 | 0.0053 | 0.0059 | 0.0080 | 0.0107 | 0.0151 | 0.0197 | 36% |
| K–O | 2.647 | 1 | 0.0052 | 0.0058 | 0.0078 | 0.0104 | 0.0146 | 0.0191 | 34% |
| K–O | 2.657 | 1 | 0.0055 | 0.0065 | 0.0092 | 0.0125 | 0.0179 | 0.0234 | 36% |
| K–O | 2.667 | 1 | 0.0052 | 0.0058 | 0.0079 | 0.0105 | 0.0149 | 0.0194 | 28% |
| K–O | 2.669 | 1 | 0.0053 | 0.0060 | 0.0083 | 0.0112 | 0.0159 | 0.0207 | 29% |
| K–O | 2.669 | 1 | 0.0052 | 0.0059 | 0.0081 | 0.0109 | 0.0154 | 0.0201 | 33% |
| K–O | 2.682 | 1 | 0.0053 | 0.0059 | 0.0081 | 0.0108 | 0.0152 | 0.0199 | 31% |
| K–O | 2.709 | 1 | 0.0060 | 0.0078 | 0.0117 | 0.0162 | 0.0234 | 0.0308 | 33% |
| K–O | 2.711 | 1 | 0.0060 | 0.0077 | 0.0115 | 0.0159 | 0.0230 | 0.0302 | 30% |
| K–O | 2.717 | 1 | 0.0057 | 0.0066 | 0.0093 | 0.0127 | 0.0181 | 0.0237 | 25% |
| K–O | 2.724 | 1 | 0.0058 | 0.0069 | 0.0098 | 0.0133 | 0.0191 | 0.0250 | 24% |
| K–O | 2.744 | 1 | 0.0064 | 0.0085 | 0.0130 | 0.0182 | 0.0263 | 0.0346 | 26% |
| K–O | 2.750 | 1 | 0.0065 | 0.0089 | 0.0137 | 0.0192 | 0.0279 | 0.0367 | 28% |
| Ag–O | 2.434 | 1 | 0.0045 | 0.0055 | 0.0080 | 0.0110 | 0.0157 | 0.0206 | 40% |
| Ag–O | 2.465 | 1 | 0.0049 | 0.0066 | 0.0101 | 0.0141 | 0.0205 | 0.0269 | 37% |
| Ag–O | 2.473 | 1 | 0.0049 | 0.0064 | 0.0098 | 0.0136 | 0.0197 | 0.0259 | 31% |
| Ag–O | 2.502 | 1 | 0.0052 | 0.0073 | 0.0114 | 0.0161 | 0.0233 | 0.0307 | 26% |
| Ag–O | 2.503 | 1 | 0.0050 | 0.0070 | 0.0109 | 0.0152 | 0.0221 | 0.0291 | 31% |
| Ag–O | 2.526 | 1 | 0.0054 | 0.0075 | 0.0119 | 0.0167 | 0.0243 | 0.0321 | 29% |
| Ag–O | 2.648 | 1 | 0.0058 | 0.0088 | 0.0143 | 0.0203 | 0.0298 | 0.0393 | 12% |
| Ag–O | 2.652 | 1 | 0.0062 | 0.0103 | 0.0173 | 0.0248 | 0.0364 | 0.0482 | 6% |
| Ag–O | 2.719 | 1 | 0.0059 | 0.0089 | 0.0146 | 0.0208 | 0.0305 | 0.0403 | 7% |
| Ag–O | 2.750 | 1 | 0.0061 | 0.0095 | 0.0157 | 0.0224 | 0.0329 | 0.0435 | 4% |
| Ag–O | 2.817 | 1 | 0.0064 | 0.0106 | 0.0178 | 0.0256 | 0.0377 | 0.0499 | 0% |
| Ag–O | 2.849 | 1 | 0.0059 | 0.0091 | 0.0151 | 0.0216 | 0.0316 | 0.0417 | 3% |
| Sb–O | 1.933 | 1 | 0.0018 | 0.0018 | 0.0019 | 0.0021 | 0.0025 | 0.0030 | 70% |
| Sb–O | 1.936 | 1 | 0.0018 | 0.0018 | 0.0019 | 0.0021 | 0.0026 | 0.0031 | 68% |
| Sb–O | 1.936 | 1 | 0.0018 | 0.0018 | 0.0019 | 0.0021 | 0.0026 | 0.0031 | 68% |
| Sb–O | 1.942 | 1 | 0.0018 | 0.0019 | 0.0020 | 0.0022 | 0.0027 | 0.0033 | 69% |
| Sb–O | 1.942 | 1 | 0.0018 | 0.0019 | 0.0020 | 0.0022 | 0.0027 | 0.0033 | 69% |
| Sb–O | 1.944 | 1 | 0.0018 | 0.0019 | 0.0020 | 0.0022 | 0.0027 | 0.0033 | 70% |
| Sb–O | 1.945 | 1 | 0.0018 | 0.0019 | 0.0020 | 0.0023 | 0.0028 | 0.0033 | 68% |
| Sb–O | 1.949 | 1 | 0.0018 | 0.0019 | 0.0020 | 0.0022 | 0.0027 | 0.0033 | 67% |
| Sb–O | 1.949 | 1 | 0.0019 | 0.0019 | 0.0020 | 0.0023 | 0.0028 | 0.0034 | 66% |
| Sb–O | 1.950 | 1 | 0.0019 | 0.0019 | 0.0020 | 0.0023 | 0.0028 | 0.0034 | 66% |
| Sb–O | 1.952 | 1 | 0.0019 | 0.0019 | 0.0021 | 0.0024 | 0.0029 | 0.0036 | 70% |
| Sb–O | 1.953 | 1 | 0.0019 | 0.0019 | 0.0020 | 0.0022 | 0.0027 | 0.0033 | 66% |
| Sb–O | 1.955 | 1 | 0.0019 | 0.0019 | 0.0020 | 0.0023 | 0.0028 | 0.0034 | 66% |
| Sb–O | 1.955 | 1 | 0.0019 | 0.0019 | 0.0021 | 0.0023 | 0.0029 | 0.0035 | 66% |
| Sb–O | 1.955 | 1 | 0.0019 | 0.0019 | 0.0020 | 0.0022 | 0.0027 | 0.0033 | 66% |
| Sb–O | 1.958 | 1 | 0.0019 | 0.0019 | 0.0020 | 0.0023 | 0.0028 | 0.0034 | 64% |
| Sb–O | 1.960 | 1 | 0.0019 | 0.0019 | 0.0021 | 0.0024 | 0.0029 | 0.0036 | 65% |
| Sb–O | 1.960 | 1 | 0.0019 | 0.0019 | 0.0020 | 0.0023 | 0.0028 | 0.0034 | 65% |
| Sb–O | 1.960 | 1 | 0.0019 | 0.0019 | 0.0021 | 0.0023 | 0.0029 | 0.0035 | 65% |
| Sb–O | 1.961 | 1 | 0.0019 | 0.0019 | 0.0021 | 0.0023 | 0.0029 | 0.0035 | 64% |
| Sb–O | 1.961 | 1 | 0.0019 | 0.0019 | 0.0021 | 0.0023 | 0.0029 | 0.0035 | 66% |
| Sb–O | 1.962 | 1 | 0.0019 | 0.0019 | 0.0021 | 0.0024 | 0.0029 | 0.0035 | 66% |
| Sb–O | 1.962 | 1 | 0.0019 | 0.0019 | 0.0021 | 0.0024 | 0.0029 | 0.0036 | 63% |
| Sb–O | 1.964 | 1 | 0.0019 | 0.0019 | 0.0021 | 0.0023 | 0.0028 | 0.0034 | 64% |
| Sb–O | 1.964 | 1 | 0.0019 | 0.0019 | 0.0021 | 0.0023 | 0.0028 | 0.0034 | 64% |
| Sb–O | 1.964 | 1 | 0.0019 | 0.0020 | 0.0021 | 0.0024 | 0.0030 | 0.0037 | 64% |
| Sb–O | 1.965 | 1 | 0.0020 | 0.0020 | 0.0022 | 0.0024 | 0.0030 | 0.0037 | 65% |
| Sb–O | 1.965 | 1 | 0.0019 | 0.0019 | 0.0021 | 0.0023 | 0.0029 | 0.0035 | 64% |
| Sb–O | 1.965 | 1 | 0.0019 | 0.0020 | 0.0021 | 0.0024 | 0.0030 | 0.0036 | 64% |
| Sb–O | 1.966 | 1 | 0.0020 | 0.0020 | 0.0022 | 0.0025 | 0.0032 | 0.0039 | 63% |
| Sb–O | 1.966 | 1 | 0.0019 | 0.0019 | 0.0021 | 0.0023 | 0.0028 | 0.0035 | 65% |
| Sb–O | 1.966 | 1 | 0.0020 | 0.0020 | 0.0021 | 0.0024 | 0.0030 | 0.0037 | 65% |
| Sb–O | 1.967 | 1 | 0.0019 | 0.0020 | 0.0021 | 0.0024 | 0.0030 | 0.0037 | 64% |
| Sb–O | 1.967 | 1 | 0.0019 | 0.0020 | 0.0021 | 0.0024 | 0.0030 | 0.0036 | 63% |
| Sb–O | 1.967 | 1 | 0.0019 | 0.0019 | 0.0021 | 0.0024 | 0.0029 | 0.0036 | 63% |
| Sb–O | 1.967 | 1 | 0.0020 | 0.0020 | 0.0022 | 0.0025 | 0.0031 | 0.0037 | 65% |
| Sb–O | 1.968 | 1 | 0.0019 | 0.0020 | 0.0021 | 0.0024 | 0.0029 | 0.0035 | 64% |
| Sb–O | 1.968 | 1 | 0.0019 | 0.0020 | 0.0021 | 0.0024 | 0.0030 | 0.0036 | 64% |
| Sb–O | 1.970 | 1 | 0.0020 | 0.0020 | 0.0021 | 0.0024 | 0.0030 | 0.0036 | 64% |
| Sb–O | 1.971 | 1 | 0.0020 | 0.0020 | 0.0021 | 0.0024 | 0.0030 | 0.0036 | 62% |
| Sb–O | 1.971 | 1 | 0.0020 | 0.0020 | 0.0021 | 0.0024 | 0.0029 | 0.0036 | 62% |
| Sb–O | 1.972 | 1 | 0.0019 | 0.0020 | 0.0021 | 0.0024 | 0.0029 | 0.0036 | 63% |
| Sb–O | 1.972 | 1 | 0.0019 | 0.0020 | 0.0021 | 0.0024 | 0.0030 | 0.0037 | 64% |
| Sb–O | 1.972 | 1 | 0.0019 | 0.0020 | 0.0021 | 0.0024 | 0.0030 | 0.0036 | 63% |
| Sb–O | 1.973 | 1 | 0.0020 | 0.0020 | 0.0022 | 0.0024 | 0.0030 | 0.0037 | 64% |
| Sb–O | 1.973 | 1 | 0.0020 | 0.0020 | 0.0021 | 0.0024 | 0.0029 | 0.0036 | 64% |
| Sb–O | 1.973 | 1 | 0.0020 | 0.0020 | 0.0022 | 0.0025 | 0.0031 | 0.0039 | 63% |
| Sb–O | 1.974 | 1 | 0.0020 | 0.0020 | 0.0022 | 0.0025 | 0.0031 | 0.0038 | 62% |
| Sb–O | 1.976 | 1 | 0.0020 | 0.0020 | 0.0022 | 0.0025 | 0.0031 | 0.0038 | 62% |
| Sb–O | 1.976 | 1 | 0.0020 | 0.0020 | 0.0022 | 0.0025 | 0.0031 | 0.0038 | 62% |
| Sb–O | 1.976 | 1 | 0.0020 | 0.0020 | 0.0022 | 0.0024 | 0.0030 | 0.0037 | 64% |
| Sb–O | 1.977 | 1 | 0.0020 | 0.0021 | 0.0022 | 0.0025 | 0.0032 | 0.0039 | 65% |
| Sb–O | 1.977 | 1 | 0.0020 | 0.0020 | 0.0021 | 0.0024 | 0.0030 | 0.0037 | 62% |
| Sb–O | 1.977 | 1 | 0.0020 | 0.0020 | 0.0022 | 0.0024 | 0.0030 | 0.0037 | 63% |
| Sb–O | 1.977 | 1 | 0.0020 | 0.0020 | 0.0021 | 0.0024 | 0.0030 | 0.0037 | 63% |
| Sb–O | 1.978 | 1 | 0.0020 | 0.0021 | 0.0023 | 0.0026 | 0.0033 | 0.0040 | 64% |
| Sb–O | 1.980 | 1 | 0.0020 | 0.0020 | 0.0022 | 0.0025 | 0.0031 | 0.0038 | 62% |
| Sb–O | 1.981 | 1 | 0.0020 | 0.0021 | 0.0023 | 0.0027 | 0.0034 | 0.0041 | 62% |
| Sb–O | 1.982 | 1 | 0.0020 | 0.0020 | 0.0022 | 0.0025 | 0.0031 | 0.0038 | 62% |
| Sb–O | 1.990 | 1 | 0.0021 | 0.0021 | 0.0023 | 0.0027 | 0.0033 | 0.0041 | 62% |
| Sb–O | 1.992 | 1 | 0.0020 | 0.0020 | 0.0022 | 0.0025 | 0.0032 | 0.0039 | 61% |
| Sb–O | 1.993 | 1 | 0.0021 | 0.0022 | 0.0024 | 0.0028 | 0.0035 | 0.0043 | 60% |
| Sb–O | 1.996 | 1 | 0.0021 | 0.0022 | 0.0024 | 0.0028 | 0.0035 | 0.0043 | 61% |
| Sb–O | 1.997 | 1 | 0.0021 | 0.0022 | 0.0024 | 0.0027 | 0.0035 | 0.0043 | 62% |
| Sb–O | 2.004 | 1 | 0.0021 | 0.0022 | 0.0024 | 0.0028 | 0.0036 | 0.0044 | 59% |
| Sb–O | 2.007 | 1 | 0.0022 | 0.0022 | 0.0025 | 0.0029 | 0.0037 | 0.0046 | 58% |
| Sb–O | 2.007 | 1 | 0.0021 | 0.0021 | 0.0024 | 0.0027 | 0.0034 | 0.0042 | 61% |
| Sb–O | 2.011 | 1 | 0.0022 | 0.0023 | 0.0025 | 0.0029 | 0.0038 | 0.0047 | 58% |
| Sb–O | 2.016 | 1 | 0.0022 | 0.0023 | 0.0026 | 0.0031 | 0.0039 | 0.0049 | 59% |
| Sb–O | 2.025 | 1 | 0.0023 | 0.0024 | 0.0027 | 0.0031 | 0.0040 | 0.0051 | 61% |
| Sb–O | 2.034 | 1 | 0.0023 | 0.0024 | 0.0027 | 0.0033 | 0.0042 | 0.0053 | 56% |
| Sb–O | 2.046 | 1 | 0.0024 | 0.0025 | 0.0029 | 0.0034 | 0.0045 | 0.0056 | 55% |
| Hg–O | 2.173 | 1 | 0.0027 | 0.0034 | 0.0047 | 0.0061 | 0.0085 | 0.0110 | 59% |
| Hg–O | 2.320 | 1 | 0.0036 | 0.0052 | 0.0079 | 0.0110 | 0.0158 | 0.0207 | 46% |
| Hg–O | 2.331 | 1 | 0.0039 | 0.0054 | 0.0081 | 0.0112 | 0.0161 | 0.0212 | 38% |
| Hg–O | 2.358 | 1 | 0.0038 | 0.0057 | 0.0089 | 0.0125 | 0.0180 | 0.0237 | 39% |
| Hg–O | 2.368 | 1 | 0.0041 | 0.0053 | 0.0077 | 0.0106 | 0.0152 | 0.0199 | 30% |
| Hg–O | 2.414 | 1 | 0.0049 | 0.0070 | 0.0111 | 0.0156 | 0.0227 | 0.0299 | 17% |
| Hg–O | 2.452 | 1 | 0.0043 | 0.0067 | 0.0107 | 0.0150 | 0.0219 | 0.0288 | 33% |
| Hg–O | 2.470 | 1 | 0.0043 | 0.0069 | 0.0112 | 0.0158 | 0.0230 | 0.0303 | 30% |
| Hg–O | 2.591 | 1 | 0.0050 | 0.0090 | 0.0152 | 0.0218 | 0.0320 | 0.0423 | 21% |
| Hg–O | 2.601 | 1 | 0.0053 | 0.0103 | 0.0178 | 0.0257 | 0.0379 | 0.0502 | 20% |
| Hg–O | 2.679 | 1 | 0.0067 | 0.0128 | 0.0224 | 0.0326 | 0.0481 | 0.0638 | −2% |
| Tl–O | 2.433 | 1 | 0.0035 | 0.0047 | 0.0068 | 0.0093 | 0.0132 | 0.0173 | 48% |
| Tl–O | 2.498 | 1 | 0.0038 | 0.0055 | 0.0083 | 0.0115 | 0.0166 | 0.0218 | 41% |
| Tl–O | 2.630 | 1 | 0.0056 | 0.0088 | 0.0144 | 0.0206 | 0.0302 | 0.0399 | 15% |
| Tl–O | 2.632 | 1 | 0.0042 | 0.0063 | 0.0099 | 0.0139 | 0.0202 | 0.0266 | 33% |
| Tl–O | 2.643 | 1 | 0.0045 | 0.0072 | 0.0116 | 0.0164 | 0.0239 | 0.0315 | 31% |
| Tl–O | 2.768 | 1 | 0.0063 | 0.0110 | 0.0188 | 0.0272 | 0.0400 | 0.0530 | −1% |
| Tl–O | 2.814 | 1 | 0.0054 | 0.0102 | 0.0177 | 0.0255 | 0.0376 | 0.0497 | 15% |
| Tl–O | 2.880 | 1 | 0.0063 | 0.0114 | 0.0197 | 0.0285 | 0.0420 | 0.0556 | −3% |
| K–K | 3.067 | 1 | 0.0058 | 0.0082 | 0.0137 | 0.0197 | 0.0290 | 0.0384 | 80% |
| Ag–Hg | 2.771 | 1 | 0.0022 | 0.0039 | 0.0069 | 0.0101 | 0.0151 | 0.0200 | 70% |
| Ag–Hg | 2.861 | 1 | 0.0027 | 0.0053 | 0.0098 | 0.0144 | 0.0214 | 0.0285 | 60% |
| Ag–Hg | 2.877 | 1 | 0.0033 | 0.0077 | 0.0145 | 0.0216 | 0.0322 | 0.0429 | 58% |
| Ag–Hg | 2.892 | 1 | 0.0030 | 0.0061 | 0.0114 | 0.0169 | 0.0252 | 0.0335 | 57% |
| Tl–Ag | 2.933 | 1 | 0.0029 | 0.0059 | 0.0110 | 0.0162 | 0.0242 | 0.0321 | 58% |
| Tl–Ag | 3.054 | 1 | 0.0038 | 0.0094 | 0.0179 | 0.0266 | 0.0397 | 0.0529 | 61% |
| Hg–Hg | 2.551 | 1 | 0.0010 | 0.0013 | 0.0021 | 0.0030 | 0.0044 | 0.0058 | 81% |
| Hg–Hg | 2.576 | 1 | 0.0010 | 0.0012 | 0.0020 | 0.0028 | 0.0041 | 0.0054 | 79% |

Where a shell is narrow, a measurement sees its thermal σ² and the static variance of its lengths added together. By kind, and split at any gap of over 0.2 Å, these are:

| Pair | Contacts in the primitive cell | Mean length (Å) | Static variance (Å²) | Thermal σ² at 20 K (Å²) | At 300 K | Range of lengths (Å) | Range of σ² at 300 K |
| --- | --- | --- | --- | --- | --- | --- | --- |
| K–O | 24 | 2.647 | 0.0033 | 0.0053 | 0.0113 | 2.551 to 2.750 | 0.0081 to 0.0192 |
| Ag–O | 12 | 2.611 | 0.0196 | 0.0055 | 0.0185 | 2.434 to 2.849 | 0.0110 to 0.0256 |
| Sb–O | 72 | 1.972 | 0.0005 | 0.0020 | 0.0025 | 1.933 to 2.046 | 0.0021 to 0.0034 |
| Hg–O | 11 | 2.432 | 0.0197 | 0.0044 | 0.0162 | 2.173 to 2.679 | 0.0061 to 0.0326 |
| Tl–O | 8 | 2.662 | 0.0204 | 0.0049 | 0.0191 | 2.433 to 2.880 | 0.0093 to 0.0285 |
| K–K | 1 | 3.067 | 0.0000 | 0.0058 | 0.0197 | 3.067 to 3.067 | 0.0197 to 0.0197 |
| Ag–Hg | 4 | 2.850 | 0.0022 | 0.0028 | 0.0158 | 2.771 to 2.892 | 0.0101 to 0.0216 |
| Tl–Ag | 2 | 2.994 | 0.0037 | 0.0034 | 0.0214 | 2.933 to 3.054 | 0.0162 to 0.0266 |
| Hg–Hg | 2 | 2.564 | 0.0002 | 0.0010 | 0.0029 | 2.551 to 2.576 | 0.0028 to 0.0030 |

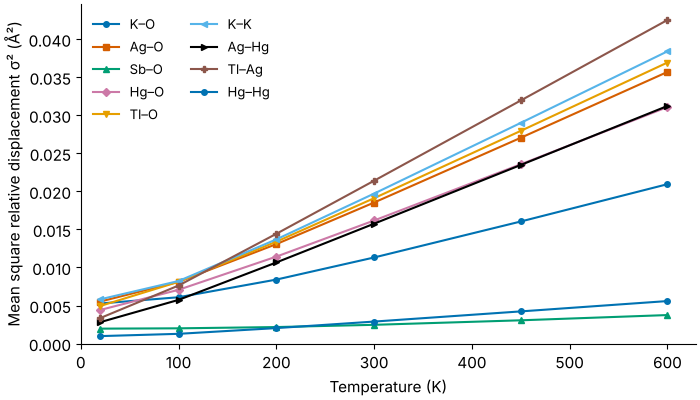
The mean σ² of each kind of near contact in S33. A stiff bond has a small value that rises slowly.

#### Pair distribution

Every pair within 13.5 Å adds a Gaussian of variance σ² at its distance. With ρᵢⱼ(r) the pairs of two elements per Å and per atom, each counted from both of its atoms, ρ the atoms per Å³ and w an element's weight, G(r) = Σ wᵢ·wⱼ·ρᵢⱼ(r)/(⟨w⟩²·r) − 4πr·ρ. Here ρ = 1/13.896. For X-rays w is taken as the atomic number, and for neutrons it is the natural element's scattering length in pymatgen's table. At 300 K, in 1/Å²:

| r (Å) | X-rays | neutrons |
| --- | --- | --- |
| 1.20 | −1.09 | −1.09 |
| 1.30 | −1.18 | −1.18 |
| 1.40 | −1.27 | −1.27 |
| 1.50 | −1.36 | −1.36 |
| 1.60 | −1.45 | −1.45 |
| 1.70 | −1.54 | −1.54 |
| 1.80 | −1.60 | −1.59 |
| 1.90 | 0.70 | 1.64 |
| 2.00 | 2.78 | 4.57 |
| 2.10 | −1.47 | −1.26 |
| 2.20 | −1.79 | −1.59 |
| 2.30 | −1.69 | −1.35 |
| 2.40 | −1.53 | −1.04 |
| 2.50 | −0.52 | −0.24 |
| 2.60 | 0.19 | 1.55 |
| 2.70 | −0.73 | 3.23 |
| 2.80 | −0.60 | 3.27 |
| 2.90 | −0.87 | 1.55 |
| 3.00 | −1.45 | −0.70 |
| 3.10 | −1.86 | −1.74 |
| 3.20 | −1.77 | −1.88 |
| 3.30 | −0.80 | −1.68 |
| 3.40 | 0.39 | −1.46 |
| 3.50 | 1.27 | −1.33 |
| 3.60 | 7.26 | 0.22 |
| 3.70 | 9.43 | 1.65 |
| 3.80 | 3.23 | 1.10 |
| 3.90 | 1.06 | 1.06 |
| 4.00 | 0.00 | 0.18 |
| 4.10 | −0.36 | −0.85 |
| 4.20 | −0.58 | −1.01 |
| 4.30 | −0.83 | −0.32 |
| 4.40 | 0.07 | 2.61 |
| 4.50 | 1.11 | 4.76 |
| 4.60 | −0.84 | 1.12 |
| 4.70 | −2.14 | −1.85 |
| 4.80 | −2.07 | −2.34 |
| 4.90 | −1.77 | −2.17 |
| 5.00 | −1.53 | −1.96 |
| 5.10 | −1.23 | −1.19 |
| 5.20 | −0.84 | 0.96 |
| 5.30 | −0.79 | 2.70 |
| 5.40 | −1.01 | 1.20 |
| 5.50 | −0.02 | 0.22 |
| 5.60 | −0.48 | −1.11 |
| 5.70 | −2.02 | −2.77 |
| 5.80 | −2.23 | −2.99 |
| 5.90 | −1.68 | −2.40 |
| 6.00 | −0.64 | −1.07 |
| 6.10 | 0.01 | −0.12 |
| 6.20 | 1.47 | 1.05 |
| 6.30 | 7.10 | 4.59 |
| 6.40 | 6.15 | 5.63 |
| 6.50 | 0.30 | 1.67 |
| 6.60 | −1.69 | −1.56 |
| 6.70 | −1.85 | −2.23 |
| 6.80 | −1.37 | −1.52 |
| 6.90 | −1.35 | −1.13 |
| 7.00 | −1.64 | −1.24 |
| 7.10 | −0.70 | −0.20 |
| 7.20 | 2.13 | 1.84 |
| 7.30 | 6.41 | 3.04 |
| 7.40 | 3.26 | 0.95 |
| 7.50 | −0.47 | −0.82 |
| 7.60 | −1.01 | −0.69 |
| 7.70 | −1.54 | 0.08 |
| 7.80 | −1.85 | 1.10 |
| 7.90 | −1.58 | 1.21 |
| 8.00 | −1.31 | −0.55 |

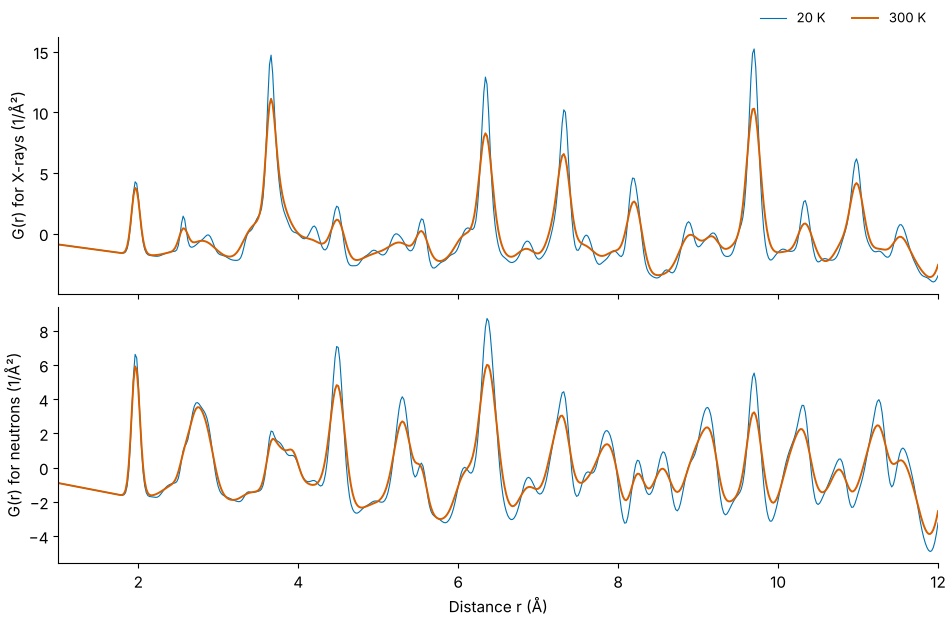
The reduced pair distribution function of S33 at 20 and 300 K, weighted for X-rays and for neutrons. The peaks' widths come from harmonic vibration alone, with no instrument's blur.

#### Kinetic energies and isotopes

An atom's kinetic energy K is half of its share of every mode's energy, and its mean force constant is its mass times its mean square angular frequency. K exceeds the classical 3kT/2 by an amount that, when hot, goes as the force constant over the mass, so among one element's sites the stiffest draws the heavy isotopes most. Modes too soft to count elsewhere are given their classical energy here. For a nominal isotope one unit heavier than the element's mean mass m, whether or not it has one, ln β = (K/kT − 3/2)/(m + 1), to first order in the mass. For the first site below at 300 K that is (56.048/25.852 − 1.5)/(16.00 + 1) = 39.30×10⁻³. Between two phases at equilibrium the difference of their 1000 ln β is the vibrational part of the fractionation, per thousand. In the heaviest elements the nucleus's size matters more.

| Element | Atoms | Nearest neighbour (Å) | K at 20 K (meV) | K at 300 K | K at 600 K | Force constant (N/m) | 1000 ln β at 300 K | At 600 K |
| --- | --- | --- | --- | --- | --- | --- | --- | --- |
| O | 1 | 1.964 | 43.744 | 56.048 | 87.117 | 253 | 39.30 | 10.88 |
| O | 1 | 2.007 | 40.921 | 53.899 | 85.805 | 216 | 34.41 | 9.39 |
| O | 1 | 1.945 | 43.557 | 56.367 | 87.366 | 260 | 40.02 | 11.16 |
| O | 1 | 1.966 | 42.824 | 55.441 | 86.753 | 243 | 37.92 | 10.46 |
| O | 1 | 1.933 | 43.985 | 56.948 | 87.769 | 272 | 41.35 | 11.62 |
| O | 1 | 1.936 | 43.885 | 56.674 | 87.569 | 266 | 40.72 | 11.39 |
| O | 1 | 1.955 | 42.295 | 55.430 | 86.802 | 245 | 37.89 | 10.52 |
| O | 1 | 1.960 | 42.439 | 55.510 | 86.849 | 246 | 38.07 | 10.57 |
| O | 1 | 1.960 | 44.085 | 56.158 | 87.170 | 254 | 39.55 | 10.94 |
| O | 1 | 1.968 | 43.527 | 55.570 | 86.796 | 243 | 38.21 | 10.51 |
| O | 1 | 1.992 | 43.569 | 55.876 | 86.951 | 247 | 38.91 | 10.69 |
| O | 1 | 1.973 | 43.006 | 55.694 | 86.911 | 247 | 38.49 | 10.64 |
| O | 1 | 1.966 | 42.389 | 55.317 | 86.709 | 242 | 37.63 | 10.41 |
| O | 1 | 2.025 | 41.732 | 53.838 | 85.691 | 213 | 34.27 | 9.26 |
| O | 1 | 1.978 | 41.464 | 54.460 | 86.167 | 227 | 35.69 | 9.80 |
| O | 1 | 1.968 | 42.511 | 55.280 | 86.676 | 241 | 37.55 | 10.38 |
| O | 1 | 1.970 | 43.544 | 55.661 | 86.853 | 245 | 38.42 | 10.58 |
| O | 1 | 1.949 | 43.318 | 56.049 | 87.158 | 254 | 39.30 | 10.93 |
| O | 1 | 1.971 | 43.523 | 55.678 | 86.867 | 245 | 38.46 | 10.59 |
| O | 1 | 1.996 | 41.198 | 54.187 | 85.990 | 222 | 35.06 | 9.60 |
| O | 1 | 1.942 | 42.324 | 55.803 | 87.073 | 253 | 38.74 | 10.83 |
| O | 1 | 1.967 | 42.189 | 55.138 | 86.602 | 239 | 37.23 | 10.29 |
| O | 1 | 1.953 | 44.035 | 56.141 | 87.159 | 254 | 39.51 | 10.93 |
| O | 1 | 1.961 | 43.765 | 56.350 | 87.316 | 258 | 39.99 | 11.10 |
| O | 1 | 1.976 | 41.755 | 54.779 | 86.368 | 232 | 36.41 | 10.03 |
| O | 1 | 2.016 | 41.610 | 53.953 | 85.785 | 215 | 34.53 | 9.36 |
| O | 1 | 1.950 | 42.395 | 55.376 | 86.760 | 243 | 37.77 | 10.47 |
| O | 1 | 1.965 | 41.686 | 54.896 | 86.466 | 235 | 36.68 | 10.14 |
| O | 1 | 1.958 | 43.459 | 56.121 | 87.191 | 255 | 39.46 | 10.96 |
| O | 1 | 1.961 | 43.883 | 55.969 | 87.052 | 251 | 39.12 | 10.80 |
| O | 1 | 1.990 | 41.417 | 54.389 | 86.110 | 225 | 35.52 | 9.73 |
| O | 1 | 1.976 | 43.228 | 55.421 | 86.704 | 241 | 37.87 | 10.41 |
| O | 1 | 1.942 | 42.618 | 56.012 | 87.203 | 256 | 39.22 | 10.98 |
| O | 1 | 1.964 | 42.454 | 55.416 | 86.780 | 244 | 37.86 | 10.49 |
| O | 1 | 1.960 | 42.984 | 55.918 | 87.089 | 252 | 39.00 | 10.85 |
| O | 1 | 1.955 | 44.015 | 56.000 | 87.054 | 250 | 39.19 | 10.81 |
| K | 1 | 2.551 | 14.319 | 40.898 | 78.633 | 67 | 2.05 | 0.52 |
| K | 1 | 2.561 | 14.508 | 40.966 | 78.667 | 69 | 2.11 | 0.54 |
| K | 1 | 2.590 | 15.115 | 41.023 | 78.696 | 71 | 2.17 | 0.55 |
| K | 1 | 2.586 | 15.430 | 41.094 | 78.732 | 73 | 2.23 | 0.57 |
| Ag | 1 | 2.473 | 7.777 | 39.370 | 77.854 | 51 | 0.21 | 0.05 |
| Ag | 1 | 2.434 | 8.187 | 39.460 | 77.900 | 59 | 0.24 | 0.06 |
| Sb | 1 | 1.961 | 22.903 | 44.376 | 80.510 | 582 | 1.76 | 0.47 |
| Sb | 1 | 1.949 | 23.201 | 44.505 | 80.581 | 597 | 1.80 | 0.48 |
| Sb | 1 | 1.933 | 23.083 | 44.459 | 80.556 | 592 | 1.79 | 0.47 |
| Sb | 1 | 1.950 | 22.942 | 44.375 | 80.509 | 582 | 1.76 | 0.47 |
| Sb | 1 | 1.936 | 22.830 | 44.388 | 80.521 | 585 | 1.77 | 0.47 |
| Sb | 1 | 1.949 | 22.865 | 44.306 | 80.471 | 574 | 1.74 | 0.46 |
| Sb | 1 | 1.964 | 23.126 | 44.459 | 80.553 | 591 | 1.79 | 0.47 |
| Sb | 1 | 1.945 | 22.925 | 44.408 | 80.529 | 586 | 1.77 | 0.47 |
| Sb | 1 | 1.944 | 22.910 | 44.384 | 80.515 | 583 | 1.77 | 0.47 |
| Sb | 1 | 1.964 | 23.107 | 44.462 | 80.555 | 591 | 1.79 | 0.47 |
| Sb | 1 | 1.958 | 22.923 | 44.336 | 80.487 | 578 | 1.75 | 0.46 |
| Sb | 1 | 1.936 | 22.837 | 44.378 | 80.514 | 583 | 1.76 | 0.47 |
| Hg | 1 | 2.173 | 7.542 | 39.574 | 77.961 | 130 | 0.15 | 0.04 |
| Hg | 1 | 2.358 | 7.442 | 39.467 | 77.905 | 111 | 0.13 | 0.03 |
| Hg | 1 | 2.320 | 7.881 | 39.580 | 77.963 | 130 | 0.15 | 0.04 |
| Hg | 1 | 2.368 | 7.570 | 39.483 | 77.913 | 114 | 0.14 | 0.03 |
| Tl | 1 | 2.498 | 5.761 | 39.128 | 77.733 | 57 | 0.07 | 0.02 |
| Tl | 1 | 2.433 | 5.697 | 39.144 | 77.741 | 60 | 0.07 | 0.02 |

### Limits

As a test, six supercells were drawn from the harmonic phonons' own distribution of displacements, with zero-point motion. This is the rms force that the harmonic constants miss in them, as a share of the whole, at the first of 100, 300 and 600 K where it passes 40%. The test's supercell is smaller than the phonons', and has harmonic constants of its own. A large share need not shift an element's mean frequency much.

| T (K) | All atoms of S33 | O | K | Ag | Sb | Hg | Tl |
| --- | --- | --- | --- | --- | --- | --- | --- |
| 300 | 22% | 19% | 27% | 51% | 21% | 52% | 46% |

The motion is harmonic, so the peaks are symmetric. These values have no error bar of their own. For Hg in S33 52% of the rms force isn't harmonic at 300 K, so that element's motion is rough from there. No separate long-range electric term is added to the phonons, so the splitting of longitudinal from transverse optical modes is missing at Γ and rough near it. The list of K–K contacts stops at a gap after 3.067 Å. The next, at 3.424 Å, is still a close one, so the count doesn't give the coordination number. Neutrons are strongly absorbed by natural Hg, and that absorption is left out.

## Optical properties of K2TlAgHg2Sb6O18 in polymorph S33

It is one ordered structure, in space group P1.

#### Set-up

The cell has 60 atoms, and these vectors in Å, which fix the axes x, y and z and all fractional coordinates: a₁ = (7.3914, 0.0015, 0.0015); a₂ = (-0.0125, 10.3788, -0.0027); a₃ = (-3.6046, -5.1753, 11.0561). The ground state is that of r²SCAN+rVV10 in VASP, at 600 eV on a 3×2×2 mesh, with 580 valence electrons.

```
       N       E                     dE             d eps       ncg     rms          rms(c)
DAV:   1    -0.976234748614E+03   -0.97623E+03   -0.15956E+02  7992   0.130E+02    0.197E+01
DAV:   2    -0.970193304159E+03    0.60414E+01   -0.47679E+01  9528   0.603E+01    0.109E+01
DAV:   3    -0.968858236990E+03    0.13351E+01   -0.67388E+00 10656   0.256E+01    0.551E+00
DAV:   4    -0.968923526075E+03   -0.65289E-01   -0.29524E+00 10744   0.117E+01    0.157E+00
DAV:   5    -0.968981686386E+03   -0.58160E-01   -0.69813E-01  9768   0.711E+00    0.143E+00
DAV:   6    -0.968991446600E+03   -0.97602E-02   -0.17983E-01 10840   0.374E+00    0.109E+00
DAV:   7    -0.968993758630E+03   -0.23120E-02   -0.71988E-02  9584   0.292E+00    0.629E-01
DAV:   8    -0.968994510797E+03   -0.75217E-03   -0.20955E-02 10952   0.158E+00    0.324E-01
DAV:   9    -0.968994320811E+03    0.18999E-03   -0.51461E-03 10824   0.635E-01    0.232E-01
DAV:  10    -0.968994513938E+03   -0.19313E-03   -0.22437E-03  9928   0.279E-01    0.241E-01
DAV:  11    -0.968994530395E+03   -0.16457E-04   -0.42742E-04  7784   0.169E-01    0.138E-01
DAV:  12    -0.968994527466E+03    0.29291E-05   -0.15132E-04  6632   0.199E-01
   1 F= -.96899453E+03 E0= -.96899453E+03  d E =-.632436-104
```

Its density was then held while many empty bands were found on other meshes. ε₂ is the sum of the squared dipoles of all the vertical transitions at each energy, broadened by Gaussians of 0.1 eV, since tetrahedra need too much memory in so large a cell. This treats electrons and holes as independent, so it has no excitons, no local fields and no transitions that need a phonon. These are the optical run's main settings.

```
ENCUT = 600
NBANDS = 531
ISMEAR = 0
SIGMA = 0.1
METAGGA = R2SCAN
LUSE_VDW = True
BPARAM = 11.95
CPARAM = 0.0093
ICHARG = 11
LOPTICS = True
OMEGAMAX = 120
NEDOS = 12001
CSHIFT = 1e-06
```

#### Convergence

Both meshes are moved off Γ by half a step, along each axis that has more than one point. A point that lies right on a light band's edge gives that edge too much weight, and here the edge is at Γ.

On the 2×2×1 mesh VASP's real part begins with the static tensor:

```
  frequency dependent      REAL DIELECTRIC FUNCTION (independent particle, no local field effects) density-density
     E(ev)        X           Y           Z
    0.000000    4.342739    4.171103    4.716072
```

On the 3×3×2 mesh VASP's real part begins with the static tensor:

```
  frequency dependent      REAL DIELECTRIC FUNCTION (independent particle, no local field effects) density-density
     E(ev)        X           Y           Z
    0.000000    4.376846    4.174077    4.744469
```

| Mesh | Distinct points | Bands | Complete to (eV) | Least direct gap (eV) | ε₁(0) along x | Along y | Along z | Mean |
| --- | --- | --- | --- | --- | --- | --- | --- | --- |
| 2×2×1 | 2 | 544 | 24.55 | 2.265 | 4.342 | 4.171 | 4.715 | 4.409 |
| 3×3×2 | 9 | 544 | 24.48 | 2.046 | 4.376 | 4.174 | 4.743 | 4.431 |

A run is complete up to its top band's lowest level, measured from the valence top. VASP rounds the number of bands up to suit its processors, so two meshes can have unlike numbers. The finer mesh is the one used from here on. As a check, the static limit was also summed directly from the dipoles at the mesh's points, as ε = 1 + (8π e²/V) Σ w r²/ΔE, where r² is the squared dipole as a mean over x, y and z, with e² = 14.400 eV Å, V = 848.10 Å³ and w each point's weight with its spins. That gives 4.431, against 4.432 from VASP. Up to 22 eV, where both runs are complete, this sum is 4.253 on the coarser mesh and 4.274 on the finer. The table shows how this sum and the oscillator strengths build up with the transitions' energy.

| Up to (eV) | ε₁(0) so far | Electrons' worth of strength |
| --- | --- | --- |
| 3 | 1.303 | 1.20 |
| 4 | 1.572 | 3.30 |
| 5 | 1.950 | 8.03 |
| 6 | 2.247 | 13.54 |
| 7 | 2.546 | 21.28 |
| 8 | 2.788 | 29.68 |
| 9 | 3.039 | 40.90 |
| 10 | 3.302 | 55.44 |
| 12 | 3.626 | 79.14 |
| 14 | 3.831 | 100.21 |
| 16 | 3.979 | 120.58 |
| 18 | 4.106 | 143.12 |
| 20 | 4.204 | 164.77 |
| 22 | 4.274 | 183.73 |
| 24 | 4.336 | 203.72 |
| 26 | 4.374 | 218.32 |
| 28 | 4.391 | 226.02 |
| 30 | 4.400 | 230.73 |
| all | 4.431 | 265.48 |

A complete set of bands would give about the cell's 580 electrons, so 315 are missing, all in transitions above 24.48 eV. One electron's strength at the energy ΔE adds (4π e² ħ²/mV)/ΔE² = 1.63 eV²/ΔE² to the static permittivity. So the permittivity here is too low, by at most 315 × 1.63/24.48² = 0.85, and by less as far as those transitions lie higher.

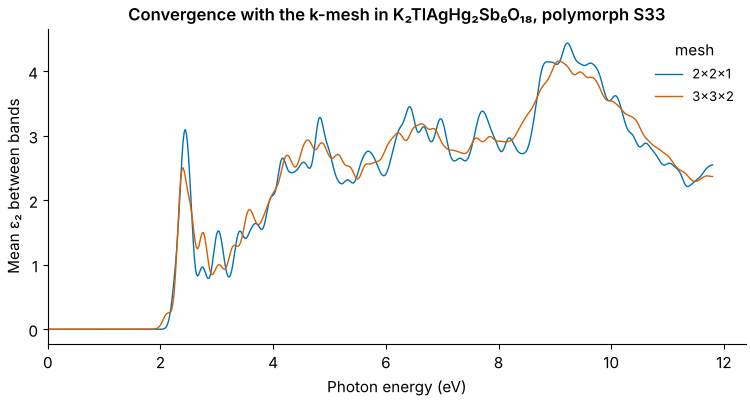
The mean ε₂ of transitions between bands on each k-mesh, as calculated, with no shift and no further smoothing.

#### The gap

The band edges were sought on the finer mesh and in a further run at the held density, at Γ and at the band edges' own points. These are VASP's levels in eV round the gap, where the edges and the least direct gap lie.

```
 k-point     2 :       0.5000    0.0000    0.5000
  band No.  band energies     occupation
    289       4.0759      2.00000
    290       4.1930      2.00000
    291       6.7178      0.00000
    292       6.9322      0.00000
 k-point     3 :       0.0000    0.0000    0.0000
  band No.  band energies     occupation
    289       3.6164      2.00000
    290       4.0723      2.00000
    291       5.8772      0.00000
    292       6.3406      0.00000
```

So r²SCAN+rVV10 has the valence top at (0.5, 0, 0.5) and the conduction bottom at Γ, and its gap is 5.8772 − 4.1930 = 1.684 eV. The least direct gap is 1.805 eV, at Γ.

A semilocal functional tends to make gaps too narrow, so the levels were calculated again in the hybrid HSE06. A gap needs fewer k-points than a spectrum does. It was run at 500 eV on a 2×2×1 mesh, with the band edges' own points added at no weight where the mesh lacks them. r²SCAN was run first with the same settings and no rVV10, to give the starting orbitals and a gap to compare with.

```
 k-point     5 :       0.5000    0.0000    0.5000
  band No.  band energies     occupation
    289       4.0947      2.00000
    290       4.2118      2.00000
    291       6.7575      0.00000
    292       6.9698      0.00000
 k-point     1 :       0.0000    0.0000    0.0000
  band No.  band energies     occupation
    289       3.6326      2.00000
    290       4.0918      2.00000
    291       5.9055      0.00000
    292       6.3799      0.00000
```

Its gap is 5.9055 − 4.2118 = 1.694 eV, and its least direct gap among these few points 1.814 eV. The hybrid then took these settings and cycles.

```
ENCUT = 500
NBANDS = 304
GGA = PE
LHFCALC = True
HFSCREEN = 0.20787
PRECFOCK = Fast
```

```
       N       E                     dE             d eps       ncg     rms          rms(c)
DAV:   1    -0.407082496378E+03   -0.40708E+03   -0.77173E+00  5312   0.155E+01    0.171E+00
DAV:   2    -0.407215174160E+03   -0.13268E+00   -0.10447E+00  6000   0.744E+00    0.219E+00
DAV:   3    -0.407225751792E+03   -0.10578E-01   -0.17075E-01  5344   0.261E+00    0.176E+00
DAV:   4    -0.407227991123E+03   -0.22393E-02   -0.61299E-02  4608   0.160E+00    0.145E+00
DAV:   5    -0.407229281399E+03   -0.12903E-02   -0.25492E-02  4080   0.974E-01    0.104E+00
DAV:   6    -0.407229283425E+03   -0.20264E-05   -0.80046E-03  3072   0.802E-01    0.800E-01
DAV:   7    -0.407228836560E+03    0.44686E-03   -0.16939E-03  1760   0.558E-01
   1 F= -.40722884E+03 E0= -.40722884E+03  d E =-.347398-118
```

These are its levels at every point that was run.

```
 k-point     1 :       0.0000    0.0000    0.0000
  band No.  band energies     occupation
    289       3.0434      2.00000
    290       3.6138      2.00000
    291       6.0658      0.00000
    292       6.6626      0.00000
 k-point     2 :       0.5000    0.0000    0.0000
  band No.  band energies     occupation
    289       3.6559      2.00000
    290       3.7079      2.00000
    291       7.0108      0.00000
    292       7.2053      0.00000
 k-point     3 :       0.0000    0.5000    0.0000
  band No.  band energies     occupation
    289       3.2481      2.00000
    290       3.3931      2.00000
    291       6.5794      0.00000
    292       6.6602      0.00000
 k-point     4 :       0.5000    0.5000    0.0000
  band No.  band energies     occupation
    289       3.6514      2.00000
    290       3.7446      2.00000
    291       6.9906      0.00000
    292       7.2822      0.00000
 k-point     5 :       0.5000    0.0000    0.5000
  band No.  band energies     occupation
    289       3.6180      2.00000
    290       3.7607      2.00000
    291       7.0796      0.00000
    292       7.2786      0.00000
```

The valence top lies at (0.5, 0, 0.5) and the conduction bottom at Γ, so the gap is 6.0658 − 3.7607 = 2.305 eV. Among these points the least direct gap is 2.452 eV, at Γ. At the same settings the hybrid thus changes the gap by +0.611 eV. Those settings, with no rVV10, a lower cutoff and fewer points, take the gap from r²SCAN+rVV10's 1.684 to 1.694 eV, which no error bar here covers. Against the gap of the spectrum's own bands, HSE06's lies 2.3051 − 1.6842 = 0.6209 eV higher. Moving all their empty levels up by that puts their least direct gap at 1.805 + 0.621 = 2.43 eV.

For an error bar both were run again on a 2×1×1 mesh. First r²SCAN, then HSE06:

```
 k-point     3 :       0.5000    0.0000    0.5000
  band No.  band energies     occupation
    289       4.0908      2.00000
    290       4.2093      2.00000
    291       6.7558      0.00000
    292       6.9658      0.00000
 k-point     1 :       0.0000    0.0000    0.0000
  band No.  band energies     occupation
    289       3.6264      2.00000
    290       4.0869      2.00000
    291       5.9065      0.00000
    292       6.3761      0.00000
```

```
 k-point     3 :       0.5000    0.0000    0.5000
  band No.  band energies     occupation
    289       3.6135      2.00000
    290       3.7572      2.00000
    291       7.0777      0.00000
    292       7.2777      0.00000
 k-point     1 :       0.0000    0.0000    0.0000
  band No.  band energies     occupation
    289       3.0376      2.00000
    290       3.6083      2.00000
    291       6.0746      0.00000
    292       6.6611      0.00000
```

Here the gaps are 5.9065 − 4.2093 = 1.697 eV and 6.0746 − 3.7572 = 2.317 eV, so the hybrid's change is +0.620 eV. HSE06's gaps on the two meshes differ by |2.3051 − 2.3174| = 0.0123 eV.

Heavy atoms' orbitals make up part of the band edges, so r²SCAN was also run with spinors and spin–orbit coupling, self-consistently on a 2×2×1 mesh with the band edges' own points added. Without the coupling it gave edges that are already printed above. These are the edges with it, where each level holds one electron.

```
 k-point     5 :       0.5000    0.0000    0.5000
  band No.  band energies     occupation
    577       4.1018      1.00000
    578       4.1018      1.00000
    579       4.2185      1.00000
    580       4.2185      1.00000
    581       6.7380      0.00000
    582       6.7380      0.00000
    583       6.9390      0.00000
    584       6.9390      0.00000
 k-point     1 :       0.0000    0.0000    0.0000
  band No.  band energies     occupation
    577       3.6872      1.00000
    578       3.6872      1.00000
    579       4.0978      1.00000
    580       4.0978      1.00000
    581       5.9013      0.00000
    582       5.9013      0.00000
    583       6.3607      0.00000
    584       6.3607      0.00000
```

The gap goes from 5.9055 − 4.2118 = 1.694 eV to 5.9013 − 4.2185 = 1.683 eV, a change of -0.011 eV. Added to HSE06's gap, that gives 2.29 eV. The spectrum below leaves the coupling out.

#### Which transitions are allowed

A transition's oscillator strength along an axis is f = ΔE |r|² / (ħ²/2m), with r the dipole between its two states, read from VASP's file WAVEDER. It is added up over degenerate levels, for one spin. ħ²/2m is 3.810 eV Å². Here and below, physical constants are CODATA's. V1 is the highest filled band and C1 the lowest empty one. Here a transition counts as allowed if f reaches 0.05 along some axis, as forbidden if it stays under 0.001, and as weak in between. These are the lowest at the points of the further run, among those from at most the 11 highest filled bands to at most the 7 lowest empty ones, with r²SCAN+rVV10's own energies.

At (-0.167, -0.167, 0.25):

| ΔE (eV) | From | To | r² along x, y, z (Å²) | f along x | f along y | f along z | Kind |
| --- | --- | --- | --- | --- | --- | --- | --- |
| 2.046 | V1 (O p 46%, Ag d 20% and Hg s 18%) | C1 (Sb s 44%, O p 29% and O s 14%) | 0.0006, 0.0058, 0.0419 | 0.0003 | 0.0031 | 0.0225 | weak |
| 2.334 | V1 (O p 46%, Ag d 20% and Hg s 18%) | C2 (Hg s 40% and O p 29%) | 0.0120, 0.0288, 1.7041 | 0.0073 | 0.0177 | 1.0438 | allowed |
| 2.403 | V2 (O p 44% and Ag d 29%) | C1 (Sb s 44%, O p 29% and O s 14%) | 0.0957, 0.0670, 0.0050 | 0.0604 | 0.0422 | 0.0032 | allowed |
| 2.515 | V3 (O p 50% and Ag d 41%) | C1 (Sb s 44%, O p 29% and O s 14%) | 0.0071, 0.0044, 0.0051 | 0.0047 | 0.0029 | 0.0034 | weak |
| 2.576 | V4 (O p 50% and Ag d 43%) | C1 (Sb s 44%, O p 29% and O s 14%) | 0.0590, 0.0224, 0.0448 | 0.0399 | 0.0151 | 0.0303 | weak |
| 2.622 | V5 (O p 49% and Ag d 43%) | C1 (Sb s 44%, O p 29% and O s 14%) | 0.0112, 0.0126, 0.0027 | 0.0077 | 0.0087 | 0.0019 | weak |
| 2.648 | V6 (O p 48% and Ag d 46%) | C1 (Sb s 44%, O p 29% and O s 14%) | 0.0127, 0.0011, 0.0001 | 0.0089 | 0.0008 | 0.0001 | weak |
| 2.690 | V1 (O p 46%, Ag d 20% and Hg s 18%) | C3 (Hg s 45% and O p 29%) | 0.0137, 0.0466, 0.0354 | 0.0097 | 0.0329 | 0.0250 | weak |
| 2.691 | V2 (O p 44% and Ag d 29%) | C2 (Hg s 40% and O p 29%) | 0.0045, 0.0709, 0.0195 | 0.0032 | 0.0501 | 0.0138 | allowed |
| 2.766 | V7 (O p 58%, Tl s 13% and Ag d 11%) | C1 (Sb s 44%, O p 29% and O s 14%) | 0.1036, 0.0447, 0.0155 | 0.0752 | 0.0324 | 0.0112 | allowed |
| 2.803 | V3 (O p 50% and Ag d 41%) | C2 (Hg s 40% and O p 29%) | 0.0027, 0.0016, 0.0349 | 0.0020 | 0.0011 | 0.0257 | weak |
| 2.864 | V4 (O p 50% and Ag d 43%) | C2 (Hg s 40% and O p 29%) | 0.0018, 0.0049, 0.0100 | 0.0013 | 0.0037 | 0.0075 | weak |

At (0.5, 0, 0.5):

| ΔE (eV) | From | To | r² along x, y, z (Å²) | f along x | f along y | f along z | Kind |
| --- | --- | --- | --- | --- | --- | --- | --- |
| 2.525 | V1 (O p 41%, Ag d 22% and Hg s 18%) | C1 (Hg s 43% and O p 32%) | 0.0151, 0.0141, 1.1152 | 0.0100 | 0.0093 | 0.7390 | allowed |
| 2.642 | V2 (O p 45%, Ag d 21% and Hg s 17%) | C1 (Hg s 43% and O p 32%) | 0.0744, 0.0014, 0.0256 | 0.0516 | 0.0010 | 0.0177 | allowed |
| 2.739 | V1 (O p 41%, Ag d 22% and Hg s 18%) | C2 (Hg s 38% and O p 33%) | 0.0037, 0.0986, 0.0622 | 0.0027 | 0.0709 | 0.0447 | allowed |
| 2.856 | V2 (O p 45%, Ag d 21% and Hg s 17%) | C2 (Hg s 38% and O p 33%) | 0.0752, 0.0117, 0.2937 | 0.0564 | 0.0088 | 0.2202 | allowed |
| 2.906 | V1 (O p 41%, Ag d 22% and Hg s 18%) | C3 (O p 35%, Sb s 31% and O s 13%) | 0.0032, 0.0175, 0.0090 | 0.0024 | 0.0133 | 0.0069 | weak |
| 3.014 | V1 (O p 41%, Ag d 22% and Hg s 18%) | C4 (Sb s 38%, O p 36% and O s 13%) | 0.0080, 0.0010, 0.0075 | 0.0063 | 0.0008 | 0.0059 | weak |
| 3.023 | V2 (O p 45%, Ag d 21% and Hg s 17%) | C3 (O p 35%, Sb s 31% and O s 13%) | 0.0001, 0.0074, 0.0446 | 0.0001 | 0.0059 | 0.0354 | weak |
| 3.083 | V3 (O p 53% and Ag d 42%) | C1 (Hg s 43% and O p 32%) | 0.0058, 0.0027, 0.0011 | 0.0047 | 0.0022 | 0.0009 | weak |
| 3.102 | V4 (O p 51% and Ag d 41%) | C1 (Hg s 43% and O p 32%) | 0.0019, 0.0123, 0.0268 | 0.0015 | 0.0100 | 0.0218 | weak |
| 3.131 | V2 (O p 45%, Ag d 21% and Hg s 17%) | C4 (Sb s 38%, O p 36% and O s 13%) | 0.7511, 0.0000, 0.0058 | 0.6173 | 0.0000 | 0.0047 | allowed |
| 3.143 | V5 (O p 54% and Ag d 38%) | C1 (Hg s 43% and O p 32%) | 0.0006, 0.0127, 0.0161 | 0.0005 | 0.0105 | 0.0133 | weak |
| 3.195 | V6 (O p 50% and Ag d 43%) | C1 (Hg s 43% and O p 32%) | 0.0077, 0.0022, 0.0212 | 0.0065 | 0.0019 | 0.0177 | weak |

At Γ:

| ΔE (eV) | From | To | r² along x, y, z (Å²) | f along x | f along y | f along z | Kind |
| --- | --- | --- | --- | --- | --- | --- | --- |
| 1.805 | V1 (O p 47%, Ag d 19% and Hg s 17%) | C1 (Sb s 46%, O p 27% and O s 14%) | 0.0051, 0.0004, 0.0653 | 0.0024 | 0.0002 | 0.0309 | weak |
| 2.261 | V2 (O p 50%, Ag d 34% and Tl s 11%) | C1 (Sb s 46%, O p 27% and O s 14%) | 0.0000, 0.0000, 0.0059 | 0.0000 | 0.0000 | 0.0035 | weak |
| 2.268 | V1 (O p 47%, Ag d 19% and Hg s 17%) | C2 (Hg s 40% and O p 29%) | 0.0048, 0.0017, 2.0014 | 0.0029 | 0.0010 | 1.1916 | allowed |
| 2.272 | V3 (O p 48% and Ag d 43%) | C1 (Sb s 46%, O p 27% and O s 14%) | 0.0004, 0.0058, 0.0002 | 0.0002 | 0.0034 | 0.0001 | weak |
| 2.373 | V4 (Ag d 49% and O p 47%) | C1 (Sb s 46%, O p 27% and O s 14%) | 0.0014, 0.0039, 0.0036 | 0.0009 | 0.0024 | 0.0022 | weak |
| 2.389 | V5 (O p 48% and Ag d 47%) | C1 (Sb s 46%, O p 27% and O s 14%) | 0.0015, 0.0075, 0.0006 | 0.0009 | 0.0047 | 0.0004 | weak |
| 2.442 | V6 (O p 59%, Ag d 22% and Tl s 11%) | C1 (Sb s 46%, O p 27% and O s 14%) | 0.0007, 0.0000, 0.0002 | 0.0005 | 0.0000 | 0.0001 | forbidden |
| 2.565 | V7 (O p 52%, Ag d 17% and Hg s 13%) | C1 (Sb s 46%, O p 27% and O s 14%) | 0.0001, 0.0001, 0.0000 | 0.0001 | 0.0001 | 0.0000 | forbidden |
| 2.651 | V8 (O p 93%) | C1 (Sb s 46%, O p 27% and O s 14%) | 0.0010, 0.0000, 0.0000 | 0.0007 | 0.0000 | 0.0000 | forbidden |
| 2.657 | V1 (O p 47%, Ag d 19% and Hg s 17%) | C3 (Hg s 47% and O p 27%) | 0.0007, 0.0106, 0.0077 | 0.0005 | 0.0074 | 0.0054 | weak |
| 2.710 | V9 (O p 79% and Ag d 11%) | C1 (Sb s 46%, O p 27% and O s 14%) | 0.0000, 0.0078, 0.0005 | 0.0000 | 0.0055 | 0.0004 | weak |
| 2.724 | V2 (O p 50%, Ag d 34% and Tl s 11%) | C2 (Hg s 40% and O p 29%) | 0.0051, 0.0100, 0.0205 | 0.0036 | 0.0071 | 0.0146 | weak |

The lowest transition, at Γ, goes from O p 47%, Ag d 19% and Hg s 17% to Sb s 46%, O p 27% and O s 14%. It is weak, with f = 0.031 along z. The lowest allowed one at the points listed lies 0.463 eV higher, at Γ.

#### The spectrum

These are rows of VASP's imaginary part, every 0.1 eV and then every 0.5, on the 3×3×2 mesh, from just under the gap, before any shift.

```
  frequency dependent IMAGINARY DIELECTRIC FUNCTION (independent particle, no local field effects) density-density
     E(ev)      X         Y         Z
    1.600000    0.000000    0.000000    0.000000
    1.700000    0.000000    0.000000    0.000000
    1.800000    0.000003    0.000018    0.000111
    1.900000    0.000346    0.001783    0.008834
    2.000000    0.009333    0.038104    0.143830
    2.100000    0.051048    0.170795    0.470824
    2.200000    0.061101    0.164742    0.774672
    2.300000    0.134006    0.219391    4.062888
    2.400000    0.347738    0.452669    6.578705
    2.500000    0.580017    0.551547    4.976668
    2.600000    0.690526    0.600176    3.094770
    2.700000    0.703973    1.067034    2.223998
    2.800000    0.857275    1.071020    2.203995
    2.900000    0.690389    0.650719    1.280613
    3.000000    0.943115    0.679730    1.277262
    3.100000    0.930448    0.758603    1.175284
    3.200000    1.199337    0.872404    1.050330
    3.300000    1.526433    1.137273    1.245599
    3.400000    1.130600    1.558309    1.249312
    3.500000    1.650322    2.098008    1.258069
    3.600000    2.006961    2.126203    1.328923
    3.700000    1.878210    1.605979    1.440664
    3.800000    2.250058    1.358429    1.506196
    3.900000    2.542590    1.526020    1.713913
    4.000000    2.752047    1.630868    1.908504
    4.100000    3.305778    1.629082    1.962278
    4.200000    4.078204    1.698187    2.151223
    4.300000    3.731384    1.939875    2.288883
    4.400000    3.145796    2.234841    2.224456
    4.500000    3.439784    2.634450    2.183875
    4.600000    3.646372    2.745666    2.378082
    4.700000    3.406677    2.670563    2.407843
    4.800000    3.619109    2.398115    2.465019
    4.900000    3.652011    2.405673    2.491791
    5.000000    3.189843    2.268154    2.577676
    5.100000    3.058680    2.328869    2.731695
    5.200000    3.020816    2.318207    2.636931
    5.300000    2.781191    2.361872    2.467801
    5.400000    2.666943    2.364930    2.382680
    5.500000    2.517368    2.249608    2.244191
    5.600000    2.654179    2.600463    2.218683
    5.700000    2.607714    2.782696    2.281201
    5.800000    2.548017    2.768263    2.489924
    5.900000    2.533461    2.717994    2.667440
    6.000000    2.878382    2.785406    2.731849
    6.100000    3.144886    2.861939    2.833458
    6.200000    3.051580    3.047975    2.966533
    6.300000    2.997134    3.108456    2.832542
    6.400000    3.132193    2.989462    2.820398
    6.500000    3.197056    3.239870    2.967810
    6.600000    2.983032    3.231005    3.283678
    6.700000    2.910768    3.034091    3.524024
    6.800000    3.162143    2.980121    3.211133
    6.900000    3.315003    2.825337    3.045876
    7.000000    2.654321    2.617558    3.332793
    7.100000    2.408257    2.661160    3.314169
    7.200000    2.404313    2.776967    3.155101
    7.300000    2.496618    2.697833    3.042726
    7.400000    2.504867    2.608513    3.065940
    7.500000    2.704181    2.754284    3.024500
    7.600000    2.831627    2.925973    3.117935
    7.700000    2.623136    2.847128    3.270908
    7.800000    2.664544    2.794352    3.459821
    7.900000    2.689071    2.795297    3.437613
    8.000000    2.603155    2.836440    3.296836
    8.100000    2.578225    2.900637    3.231192
    8.200000    2.605401    2.922840    3.213950
    8.300000    2.821396    2.942846    3.245602
    8.400000    2.885710    3.255896    3.360413
    8.500000    2.995143    3.438925    3.486438
    8.600000    3.288380    3.441173    3.604125
    8.700000    3.656500    3.480332    3.764411
    8.800000    3.849995    3.708630    3.802974
    8.900000    3.848410    3.871938    3.986131
    9.000000    3.945209    4.242647    4.146343
    9.100000    4.065125    4.294756    4.138125
    9.200000    4.129287    4.119304    4.038444
    9.300000    4.099510    3.922738    3.889235
    9.400000    3.996145    3.960568    3.927150
    9.500000    4.044136    4.045306    3.803213
    9.600000    4.131184    3.952085    3.652237
    9.700000    3.975946    3.994964    3.696521
    9.800000    3.741094    3.836690    3.630039
    9.900000    3.613306    3.530267    3.547741
   10.000000    3.584887    3.455083    3.592282
   10.100000    3.486926    3.477198    3.482651
   10.200000    3.332651    3.376306    3.459117
   10.300000    3.272560    3.281576    3.429035
   10.400000    3.221171    3.289233    3.326733
   10.500000    3.026903    3.196743    3.193189
   10.600000    2.950790    2.968934    3.031770
   10.700000    2.875319    2.853915    2.948169
   10.800000    2.783376    2.868394    2.827295
   10.900000    2.621504    2.886789    2.751932
   11.000000    2.596164    2.736801    2.742926
   11.100000    2.504228    2.605009    2.648383
   11.200000    2.369574    2.620276    2.468211
   11.300000    2.259731    2.586916    2.431696
   11.400000    2.216429    2.474540    2.332609
   11.500000    2.204409    2.448685    2.213172
   11.600000    2.286568    2.425645    2.293963
   11.700000    2.393861    2.389039    2.357139
   11.800000    2.394631    2.350691    2.374310
   12.000000    2.355339    2.446749    2.499933
   12.500000    2.356161    2.239450    2.184853
   13.000000    1.879681    2.100106    1.979722
   13.500000    1.907474    1.970744    1.830409
   14.000000    1.999660    1.878760    1.812533
   14.500000    1.693987    1.774934    1.732167
   15.000000    1.668686    1.615949    1.627626
   15.500000    1.757431    1.720243    1.675868
   16.000000    1.991857    1.906589    1.810566
   16.500000    1.796906    1.883007    1.663139
   17.000000    1.611716    1.651419    1.712344
   17.500000    1.530076    1.644710    1.652099
   18.000000    1.515287    1.523520    1.543461
   18.500000    1.494856    1.568726    1.588221
   19.000000    1.452409    1.339503    1.383805
   19.500000    1.389438    1.333259    1.358450
   20.000000    1.340609    1.282525    1.237895
   20.500000    1.248796    1.188631    1.119821
   21.000000    1.095953    1.217701    1.077432
   21.500000    1.113368    1.231939    1.090617
   22.000000    1.061997    0.965060    1.019698
   22.500000    1.169523    1.033875    1.046007
   23.000000    1.103025    1.136633    1.218833
   23.500000    0.994600    1.135998    1.142424
   24.000000    1.179055    1.064900    1.119208
```

Every transition under 30 eV was moved up by the 0.621 eV that brings the gap to HSE06's, with its dipole kept, and ε₁ was found again. That takes the mean static permittivity from 4.43 to 4.13, with principal values from 3.92 to 4.41.

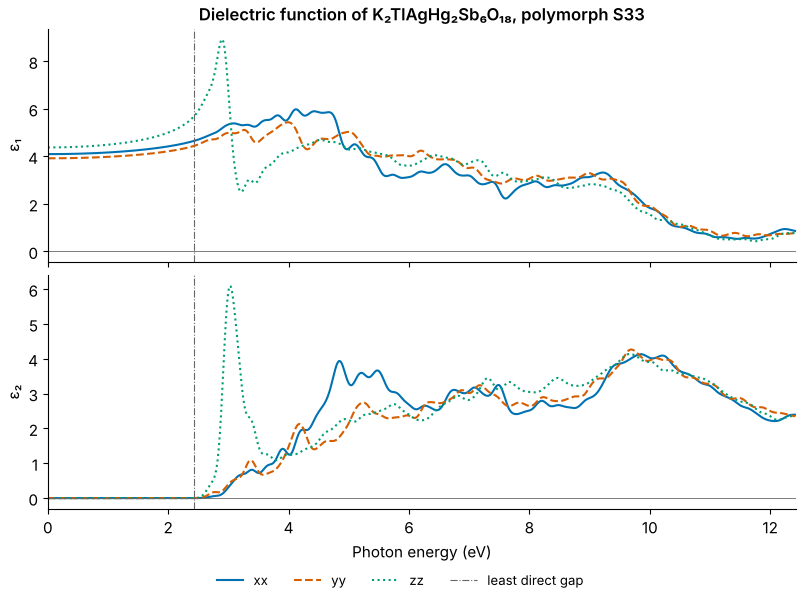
The real (top) and imaginary (bottom) diagonal parts of the dielectric tensor from independent transitions in r²SCAN+rVV10, moved up by 0.62 eV to HSE06's gap, smoothed by 0.05 eV.

The table gives the tensor that results, in the axes above, each value as a mean over 0.02 eV. The complex index is n + ik = √ε, the absorption coefficient is α = 4πk/λ, and the reflectance face on is |(√ε − 1)/(√ε + 1)|². In the table n, k and α are those of the mean of the tensor's diagonal, and R is the mean over its three principal polarisations.

| Energy (eV) | ε₁ xx | ε₁ yy | ε₁ zz | ε₁ xy | ε₁ xz | ε₁ yz | ε₂ xx | ε₂ yy | ε₂ zz | ε₂ xy | ε₂ xz | ε₂ yz | n | k | α (1/µm) | R (%) |
| --- | --- | --- | --- | --- | --- | --- | --- | --- | --- | --- | --- | --- | --- | --- | --- | --- |
| 0.0 | 4.10 | 3.92 | 4.38 | -0.01 | 0.09 | 0.00 | 0.00 | 0.00 | 0.00 | 0.00 | 0.00 | 0.00 | 2.033 | 0.000 | 0.00 | 11.6 |
| 0.5 | 4.11 | 3.94 | 4.40 | -0.01 | 0.10 | 0.00 | 0.00 | 0.00 | 0.00 | 0.00 | 0.00 | 0.00 | 2.037 | 0.000 | 0.00 | 11.7 |
| 1.0 | 4.17 | 3.98 | 4.49 | -0.01 | 0.10 | 0.01 | 0.00 | 0.00 | 0.00 | 0.00 | 0.00 | 0.00 | 2.053 | 0.000 | 0.00 | 11.9 |
| 1.5 | 4.26 | 4.07 | 4.66 | -0.01 | 0.11 | 0.01 | 0.00 | 0.00 | 0.00 | 0.00 | 0.00 | 0.00 | 2.081 | 0.000 | 0.00 | 12.3 |
| 1.6 | 4.29 | 4.09 | 4.71 | -0.01 | 0.11 | 0.01 | 0.00 | 0.00 | 0.00 | 0.00 | 0.00 | 0.00 | 2.089 | 0.000 | 0.00 | 12.4 |
| 1.7 | 4.32 | 4.12 | 4.77 | -0.01 | 0.12 | 0.01 | 0.00 | 0.00 | 0.00 | 0.00 | 0.00 | 0.00 | 2.098 | 0.000 | 0.00 | 12.5 |
| 1.8 | 4.35 | 4.15 | 4.84 | -0.01 | 0.12 | 0.01 | 0.00 | 0.00 | 0.00 | 0.00 | 0.00 | 0.00 | 2.108 | 0.000 | 0.00 | 12.7 |
| 1.9 | 4.38 | 4.18 | 4.91 | -0.01 | 0.13 | 0.01 | 0.00 | 0.00 | 0.00 | 0.00 | 0.00 | 0.00 | 2.119 | 0.000 | 0.00 | 12.9 |
| 2.0 | 4.42 | 4.21 | 5.00 | -0.01 | 0.13 | 0.02 | 0.00 | 0.00 | 0.00 | 0.00 | 0.00 | 0.00 | 2.132 | 0.000 | 0.00 | 13.0 |
| 2.1 | 4.46 | 4.26 | 5.11 | -0.01 | 0.14 | 0.02 | 0.00 | 0.00 | 0.00 | 0.00 | 0.00 | 0.00 | 2.147 | 0.000 | 0.00 | 13.3 |
| 2.2 | 4.51 | 4.30 | 5.23 | -0.01 | 0.15 | 0.02 | 0.00 | 0.00 | 0.00 | 0.00 | 0.00 | 0.00 | 2.164 | 0.000 | 0.00 | 13.5 |
| 2.3 | 4.57 | 4.35 | 5.39 | -0.01 | 0.16 | 0.02 | 0.00 | 0.00 | 0.00 | 0.00 | 0.00 | 0.00 | 2.184 | 0.000 | 0.00 | 13.8 |
| 2.4 | 4.63 | 4.42 | 5.60 | -0.01 | 0.17 | 0.03 | 0.00 | 0.00 | 0.00 | 0.00 | 0.00 | 0.00 | 2.210 | 0.000 | 0.00 | 14.1 |
| 2.5 | 4.71 | 4.50 | 5.90 | -0.02 | 0.18 | 0.04 | 0.00 | 0.00 | 0.00 | 0.00 | 0.00 | 0.00 | 2.244 | 0.000 | 0.01 | 14.6 |
| 2.6 | 4.80 | 4.62 | 6.37 | -0.02 | 0.20 | 0.04 | 0.01 | 0.02 | 0.10 | 0.00 | -0.01 | 0.01 | 2.295 | 0.009 | 0.25 | 15.3 |
| 2.7 | 4.91 | 4.72 | 6.85 | 0.00 | 0.25 | 0.02 | 0.04 | 0.15 | 0.43 | -0.01 | -0.04 | -0.04 | 2.345 | 0.044 | 1.20 | 16.0 |
| 2.8 | 5.00 | 4.71 | 7.73 | -0.01 | 0.41 | 0.20 | 0.06 | 0.18 | 0.56 | 0.03 | -0.02 | -0.09 | 2.412 | 0.055 | 1.57 | 16.8 |
| 2.9 | 5.21 | 4.90 | 9.57 | -0.05 | 0.55 | 0.30 | 0.10 | 0.17 | 2.91 | 0.02 | 0.27 | 0.22 | 2.569 | 0.206 | 6.07 | 19.0 |
| 3.0 | 5.36 | 5.01 | 6.73 | -0.08 | 0.24 | 0.01 | 0.31 | 0.42 | 6.67 | -0.01 | 0.51 | 0.35 | 2.440 | 0.505 | 15.37 | 20.0 |
| 3.1 | 5.41 | 4.96 | 3.42 | -0.05 | 0.17 | -0.13 | 0.52 | 0.55 | 5.43 | -0.07 | 0.40 | 0.27 | 2.200 | 0.492 | 15.46 | 18.6 |
| 3.2 | 5.30 | 5.04 | 2.23 | 0.01 | 0.00 | -0.22 | 0.70 | 0.56 | 3.57 | -0.06 | 0.49 | 0.13 | 2.083 | 0.386 | 12.53 | 16.4 |
| 3.3 | 5.36 | 5.17 | 3.04 | 0.00 | -0.05 | -0.23 | 0.69 | 0.96 | 2.21 | -0.01 | 0.41 | 0.03 | 2.148 | 0.299 | 10.01 | 14.8 |
| 3.4 | 5.24 | 4.64 | 2.90 | -0.01 | -0.32 | -0.12 | 0.88 | 1.14 | 2.34 | -0.04 | 0.49 | -0.14 | 2.093 | 0.348 | 11.98 | 14.4 |
| 3.5 | 5.31 | 4.57 | 2.95 | 0.01 | -0.54 | 0.06 | 0.65 | 0.70 | 1.36 | 0.01 | 0.11 | -0.04 | 2.080 | 0.218 | 7.73 | 12.9 |
| 3.6 | 5.56 | 4.86 | 3.55 | -0.07 | -0.36 | 0.03 | 0.88 | 0.67 | 1.26 | 0.00 | -0.25 | 0.10 | 2.169 | 0.215 | 7.85 | 14.0 |
| 3.7 | 5.50 | 4.99 | 3.61 | -0.04 | -0.03 | -0.09 | 0.97 | 0.74 | 1.22 | -0.07 | -0.28 | 0.11 | 2.180 | 0.224 | 8.40 | 14.2 |
| 3.8 | 5.80 | 5.19 | 3.93 | -0.03 | 0.07 | -0.09 | 1.10 | 0.83 | 1.03 | -0.06 | -0.18 | 0.05 | 2.241 | 0.220 | 8.48 | 15.0 |
| 3.9 | 5.56 | 5.37 | 4.15 | -0.01 | 0.16 | -0.14 | 1.54 | 1.08 | 1.22 | -0.08 | -0.11 | 0.07 | 2.260 | 0.283 | 11.18 | 15.5 |
| 4.0 | 5.50 | 5.47 | 4.16 | -0.02 | 0.14 | -0.14 | 1.15 | 1.46 | 1.26 | -0.07 | -0.03 | -0.03 | 2.264 | 0.285 | 11.54 | 15.6 |
| 4.1 | 6.09 | 5.29 | 4.30 | -0.04 | 0.15 | -0.10 | 1.48 | 1.98 | 1.24 | -0.16 | -0.01 | 0.00 | 2.311 | 0.338 | 14.06 | 16.5 |
| 4.2 | 5.81 | 4.64 | 4.43 | 0.13 | 0.14 | -0.13 | 2.03 | 2.21 | 1.33 | -0.22 | 0.00 | -0.07 | 2.264 | 0.410 | 17.46 | 16.3 |
| 4.3 | 5.68 | 4.22 | 4.49 | 0.25 | 0.16 | -0.04 | 1.90 | 1.74 | 1.43 | -0.06 | 0.01 | -0.08 | 2.222 | 0.380 | 16.56 | 15.5 |
| 4.4 | 5.95 | 4.47 | 4.56 | 0.18 | 0.16 | -0.04 | 2.14 | 1.35 | 1.48 | 0.07 | 0.03 | -0.03 | 2.264 | 0.366 | 16.31 | 15.9 |
| 4.5 | 5.84 | 4.75 | 4.72 | 0.13 | 0.14 | -0.01 | 2.49 | 1.47 | 1.64 | 0.09 | 0.06 | -0.05 | 2.295 | 0.407 | 18.56 | 16.6 |
| 4.6 | 5.83 | 4.75 | 4.66 | 0.07 | 0.13 | 0.00 | 2.71 | 1.64 | 1.90 | 0.12 | -0.03 | 0.08 | 2.299 | 0.453 | 21.11 | 17.0 |
| 4.7 | 5.91 | 4.71 | 4.59 | 0.05 | 0.31 | -0.16 | 3.13 | 1.64 | 1.94 | 0.12 | -0.06 | 0.08 | 2.303 | 0.486 | 23.16 | 17.3 |
| 4.8 | 5.47 | 4.88 | 4.61 | -0.03 | 0.39 | -0.19 | 3.96 | 1.65 | 2.12 | 0.17 | 0.18 | -0.07 | 2.301 | 0.560 | 27.22 | 17.9 |
| 4.9 | 4.38 | 4.99 | 4.46 | -0.16 | 0.19 | -0.11 | 3.88 | 1.88 | 2.28 | 0.11 | 0.30 | -0.13 | 2.229 | 0.601 | 29.84 | 17.6 |
| 5.0 | 4.28 | 5.06 | 4.26 | -0.16 | 0.13 | -0.06 | 3.18 | 2.13 | 2.25 | -0.05 | 0.14 | -0.08 | 2.204 | 0.571 | 28.96 | 16.9 |
| 5.1 | 4.61 | 4.93 | 4.32 | -0.05 | 0.30 | -0.09 | 3.34 | 2.56 | 2.16 | -0.11 | 0.15 | -0.10 | 2.232 | 0.602 | 31.13 | 17.4 |
| 5.2 | 4.24 | 4.55 | 4.37 | 0.05 | 0.33 | -0.05 | 3.67 | 2.73 | 2.34 | -0.11 | 0.39 | -0.13 | 2.197 | 0.663 | 34.97 | 17.6 |
| 5.3 | 3.93 | 4.14 | 4.21 | 0.11 | 0.05 | -0.02 | 3.44 | 2.74 | 2.42 | 0.04 | 0.49 | -0.09 | 2.132 | 0.673 | 36.13 | 17.0 |
| 5.4 | 4.00 | 4.02 | 4.19 | -0.04 | -0.06 | -0.09 | 3.55 | 2.43 | 2.43 | 0.10 | 0.31 | -0.09 | 2.123 | 0.661 | 36.15 | 16.7 |
| 5.5 | 3.49 | 4.02 | 4.11 | -0.10 | -0.01 | -0.04 | 3.73 | 2.43 | 2.50 | -0.03 | 0.23 | -0.19 | 2.086 | 0.692 | 38.57 | 16.8 |
| 5.6 | 3.11 | 3.97 | 4.08 | -0.01 | 0.05 | 0.02 | 3.29 | 2.30 | 2.55 | -0.12 | 0.24 | -0.16 | 2.040 | 0.665 | 37.74 | 16.0 |
| 5.7 | 3.26 | 4.05 | 3.99 | 0.11 | 0.06 | 0.05 | 3.02 | 2.30 | 2.69 | -0.03 | 0.29 | -0.18 | 2.047 | 0.651 | 37.63 | 15.8 |
| 5.8 | 3.17 | 4.03 | 3.70 | 0.03 | 0.01 | 0.11 | 3.06 | 2.32 | 2.70 | 0.08 | 0.35 | -0.11 | 2.020 | 0.667 | 39.21 | 15.7 |
| 5.9 | 3.08 | 4.07 | 3.62 | -0.02 | -0.05 | 0.06 | 2.81 | 2.34 | 2.49 | 0.02 | 0.38 | -0.07 | 1.999 | 0.637 | 38.12 | 15.1 |
| 6.0 | 3.12 | 3.99 | 3.60 | -0.01 | -0.15 | 0.07 | 2.70 | 2.40 | 2.41 | 0.03 | 0.36 | -0.11 | 1.991 | 0.629 | 38.23 | 14.9 |
| 6.1 | 3.22 | 4.06 | 3.66 | -0.05 | -0.18 | 0.12 | 2.51 | 2.24 | 2.26 | 0.02 | 0.31 | -0.10 | 1.998 | 0.585 | 36.18 | 14.5 |
| 6.2 | 3.41 | 4.32 | 3.79 | -0.03 | -0.24 | 0.16 | 2.63 | 2.52 | 2.23 | -0.04 | 0.28 | -0.02 | 2.049 | 0.599 | 37.67 | 15.2 |
| 6.3 | 3.30 | 4.06 | 3.94 | -0.02 | -0.31 | 0.11 | 2.66 | 2.78 | 2.26 | -0.01 | 0.18 | 0.04 | 2.040 | 0.629 | 40.14 | 15.4 |
| 6.4 | 3.32 | 3.92 | 4.07 | -0.03 | -0.25 | 0.06 | 2.55 | 2.76 | 2.43 | 0.00 | 0.06 | 0.05 | 2.042 | 0.632 | 40.99 | 15.4 |
| 6.5 | 3.52 | 3.86 | 4.03 | -0.10 | -0.19 | 0.01 | 2.50 | 2.72 | 2.62 | -0.07 | 0.06 | 0.07 | 2.051 | 0.637 | 41.96 | 15.6 |
| 6.6 | 3.73 | 3.90 | 3.95 | 0.01 | -0.19 | -0.07 | 2.78 | 2.76 | 2.73 | -0.16 | 0.04 | -0.01 | 2.074 | 0.665 | 44.48 | 16.1 |
| 6.7 | 3.51 | 3.86 | 3.93 | 0.13 | -0.15 | 0.00 | 3.13 | 2.85 | 2.80 | -0.08 | -0.01 | -0.11 | 2.066 | 0.708 | 48.09 | 16.6 |
| 6.8 | 3.24 | 3.85 | 3.79 | 0.09 | -0.08 | 0.10 | 3.09 | 3.02 | 2.98 | 0.02 | 0.02 | -0.08 | 2.044 | 0.741 | 51.05 | 16.7 |
| 6.9 | 3.17 | 3.56 | 3.61 | 0.03 | -0.14 | 0.10 | 3.00 | 3.14 | 2.87 | 0.02 | 0.06 | 0.00 | 2.002 | 0.750 | 52.44 | 16.4 |
| 7.0 | 3.24 | 3.49 | 3.73 | 0.00 | -0.12 | 0.04 | 3.06 | 2.96 | 2.80 | -0.01 | -0.07 | 0.03 | 2.006 | 0.733 | 51.97 | 16.2 |
| 7.1 | 2.98 | 3.55 | 3.82 | 0.04 | 0.05 | 0.02 | 3.23 | 3.17 | 2.93 | -0.09 | 0.00 | -0.04 | 2.012 | 0.773 | 55.61 | 16.9 |
| 7.2 | 2.81 | 3.19 | 3.87 | 0.16 | -0.04 | 0.10 | 3.03 | 3.28 | 3.21 | 0.01 | 0.16 | -0.04 | 1.983 | 0.800 | 58.35 | 16.9 |
| 7.3 | 2.85 | 3.01 | 3.49 | 0.03 | -0.15 | 0.10 | 2.91 | 3.07 | 3.52 | 0.11 | 0.06 | 0.05 | 1.944 | 0.815 | 60.30 | 16.6 |
| 7.4 | 3.00 | 2.97 | 3.12 | 0.00 | -0.13 | 0.01 | 3.05 | 2.98 | 3.27 | 0.03 | -0.04 | 0.06 | 1.919 | 0.808 | 60.59 | 16.3 |
| 7.5 | 2.56 | 2.85 | 3.25 | 0.00 | 0.03 | 0.00 | 3.37 | 2.88 | 3.04 | 0.01 | -0.10 | -0.01 | 1.887 | 0.821 | 62.37 | 16.3 |
| 7.6 | 2.13 | 2.89 | 3.35 | 0.03 | 0.11 | 0.03 | 2.81 | 2.65 | 3.29 | 0.00 | 0.10 | -0.04 | 1.848 | 0.789 | 60.81 | 15.5 |
| 7.7 | 2.44 | 3.07 | 3.01 | 0.03 | -0.03 | 0.10 | 2.43 | 2.64 | 3.35 | 0.06 | 0.15 | -0.03 | 1.848 | 0.758 | 59.19 | 14.9 |
| 7.8 | 2.67 | 3.07 | 2.93 | -0.03 | -0.06 | 0.12 | 2.40 | 2.76 | 3.17 | 0.03 | 0.11 | 0.04 | 1.857 | 0.748 | 59.12 | 14.8 |
| 7.9 | 2.81 | 2.99 | 2.94 | -0.01 | -0.09 | 0.07 | 2.48 | 2.72 | 3.07 | -0.01 | 0.08 | 0.10 | 1.860 | 0.741 | 59.30 | 14.7 |
| 8.0 | 2.86 | 3.04 | 2.99 | 0.02 | -0.03 | 0.01 | 2.50 | 2.62 | 3.05 | 0.01 | 0.04 | 0.07 | 1.870 | 0.729 | 59.13 | 14.7 |
| 8.1 | 2.99 | 3.22 | 3.01 | -0.02 | -0.02 | 0.04 | 2.64 | 2.71 | 3.03 | 0.01 | 0.10 | 0.06 | 1.901 | 0.734 | 60.29 | 15.1 |
| 8.2 | 2.82 | 3.12 | 3.12 | 0.02 | -0.02 | 0.03 | 2.85 | 2.93 | 3.09 | -0.04 | 0.13 | 0.09 | 1.903 | 0.776 | 64.50 | 15.7 |
| 8.3 | 2.67 | 2.96 | 3.12 | 0.07 | -0.09 | -0.02 | 2.68 | 2.86 | 3.23 | 0.01 | 0.20 | 0.11 | 1.877 | 0.779 | 65.55 | 15.5 |
| 8.4 | 2.81 | 2.99 | 3.04 | 0.03 | -0.19 | -0.05 | 2.63 | 2.78 | 3.42 | 0.08 | 0.12 | 0.08 | 1.886 | 0.781 | 66.49 | 15.6 |
| 8.5 | 2.77 | 3.04 | 2.77 | -0.02 | -0.15 | -0.05 | 2.69 | 2.78 | 3.47 | 0.05 | 0.03 | 0.06 | 1.869 | 0.797 | 68.68 | 15.7 |
| 8.6 | 2.80 | 3.10 | 2.66 | -0.02 | -0.10 | -0.10 | 2.61 | 2.82 | 3.32 | 0.02 | 0.04 | 0.08 | 1.862 | 0.783 | 68.29 | 15.5 |
| 8.7 | 2.85 | 3.12 | 2.68 | -0.01 | -0.12 | -0.15 | 2.60 | 2.90 | 3.24 | 0.02 | 0.05 | -0.02 | 1.868 | 0.779 | 68.70 | 15.5 |
| 8.8 | 3.02 | 3.09 | 2.73 | -0.04 | -0.10 | -0.07 | 2.58 | 2.94 | 3.22 | 0.00 | 0.04 | -0.09 | 1.883 | 0.774 | 69.01 | 15.5 |
| 8.9 | 3.14 | 3.23 | 2.77 | 0.01 | -0.14 | -0.02 | 2.78 | 2.91 | 3.24 | -0.03 | 0.05 | -0.05 | 1.911 | 0.779 | 70.27 | 15.9 |
| 9.0 | 3.11 | 3.33 | 2.84 | 0.01 | -0.15 | -0.05 | 2.87 | 3.20 | 3.32 | 0.01 | -0.01 | -0.05 | 1.936 | 0.809 | 73.81 | 16.5 |
| 9.1 | 3.23 | 3.17 | 2.82 | 0.02 | -0.10 | 0.00 | 2.96 | 3.41 | 3.47 | 0.00 | -0.04 | -0.12 | 1.946 | 0.844 | 77.80 | 17.1 |
| 9.2 | 3.34 | 3.01 | 2.78 | 0.04 | -0.07 | 0.10 | 3.21 | 3.45 | 3.57 | 0.03 | -0.05 | -0.05 | 1.951 | 0.874 | 81.47 | 17.7 |
| 9.3 | 3.28 | 3.06 | 2.69 | 0.00 | -0.01 | 0.03 | 3.57 | 3.44 | 3.74 | 0.06 | -0.04 | 0.05 | 1.961 | 0.914 | 86.14 | 18.4 |
| 9.4 | 3.00 | 3.05 | 2.58 | -0.02 | 0.05 | -0.06 | 3.84 | 3.67 | 3.78 | 0.08 | 0.03 | -0.01 | 1.951 | 0.964 | 91.85 | 19.1 |
| 9.5 | 2.75 | 2.98 | 2.53 | -0.12 | -0.02 | -0.02 | 3.86 | 3.82 | 3.95 | 0.05 | 0.19 | -0.09 | 1.938 | 1.000 | 96.31 | 19.5 |
| 9.6 | 2.64 | 2.83 | 2.31 | -0.10 | -0.22 | 0.07 | 3.91 | 4.17 | 4.12 | -0.10 | 0.12 | -0.10 | 1.926 | 1.056 | 102.78 | 20.4 |
| 9.7 | 2.49 | 2.37 | 1.99 | 0.03 | -0.19 | 0.12 | 4.03 | 4.30 | 4.15 | -0.10 | -0.03 | -0.01 | 1.875 | 1.110 | 109.08 | 21.1 |
| 9.8 | 2.27 | 2.05 | 1.77 | 0.05 | -0.12 | 0.06 | 4.13 | 4.15 | 4.06 | -0.04 | -0.08 | 0.06 | 1.819 | 1.131 | 112.32 | 21.2 |
| 9.9 | 1.98 | 1.90 | 1.64 | 0.06 | -0.05 | 0.01 | 4.14 | 3.97 | 3.91 | -0.04 | -0.04 | 0.01 | 1.768 | 1.133 | 113.70 | 21.0 |
| 10.0 | 1.82 | 1.94 | 1.60 | 0.10 | -0.08 | 0.04 | 4.01 | 3.93 | 3.92 | 0.02 | -0.03 | 0.00 | 1.750 | 1.130 | 114.53 | 20.8 |
| 10.1 | 1.76 | 1.75 | 1.34 | 0.05 | -0.06 | 0.05 | 4.02 | 4.06 | 3.87 | 0.11 | -0.07 | 0.03 | 1.719 | 1.158 | 118.55 | 21.3 |
| 10.2 | 1.55 | 1.57 | 1.33 | -0.06 | 0.02 | 0.01 | 4.12 | 3.95 | 3.65 | 0.09 | -0.07 | 0.04 | 1.682 | 1.161 | 120.00 | 21.2 |
| 10.3 | 1.20 | 1.43 | 1.33 | -0.06 | 0.05 | 0.01 | 4.03 | 3.99 | 3.68 | -0.02 | 0.03 | 0.03 | 1.650 | 1.182 | 123.42 | 21.6 |
| 10.4 | 1.06 | 1.12 | 1.18 | 0.02 | -0.01 | 0.00 | 3.78 | 3.90 | 3.66 | -0.03 | 0.07 | 0.04 | 1.592 | 1.187 | 125.12 | 21.6 |
| 10.5 | 1.03 | 1.01 | 1.15 | 0.05 | -0.07 | -0.03 | 3.64 | 3.59 | 3.55 | 0.05 | 0.06 | 0.02 | 1.550 | 1.159 | 123.31 | 21.0 |
| 10.6 | 0.99 | 1.09 | 1.09 | -0.05 | -0.07 | -0.01 | 3.59 | 3.45 | 3.59 | 0.07 | 0.00 | -0.01 | 1.541 | 1.149 | 123.49 | 20.8 |
| 10.7 | 0.85 | 1.07 | 0.95 | -0.07 | -0.01 | 0.00 | 3.51 | 3.48 | 3.51 | -0.01 | 0.02 | -0.01 | 1.515 | 1.156 | 125.37 | 20.9 |
| 10.8 | 0.77 | 0.94 | 0.90 | -0.03 | -0.05 | 0.03 | 3.37 | 3.40 | 3.47 | -0.05 | 0.07 | -0.03 | 1.481 | 1.152 | 126.05 | 20.8 |
| 10.9 | 0.78 | 0.92 | 0.77 | 0.03 | -0.06 | 0.06 | 3.27 | 3.28 | 3.44 | -0.03 | 0.03 | 0.02 | 1.458 | 1.141 | 126.07 | 20.6 |
| 11.0 | 0.68 | 0.89 | 0.67 | 0.03 | -0.03 | 0.02 | 3.24 | 3.29 | 3.33 | 0.01 | 0.06 | 0.05 | 1.435 | 1.145 | 127.70 | 20.7 |
| 11.1 | 0.58 | 0.72 | 0.56 | 0.02 | -0.08 | -0.01 | 3.07 | 3.24 | 3.24 | 0.01 | 0.11 | 0.03 | 1.390 | 1.145 | 128.83 | 20.8 |
| 11.2 | 0.61 | 0.64 | 0.51 | 0.01 | -0.13 | 0.01 | 2.96 | 3.01 | 3.06 | 0.03 | 0.07 | 0.00 | 1.351 | 1.113 | 126.35 | 20.1 |
| 11.3 | 0.58 | 0.72 | 0.51 | 0.00 | -0.15 | 0.02 | 2.90 | 2.87 | 2.96 | 0.05 | 0.06 | 0.04 | 1.337 | 1.088 | 124.59 | 19.5 |
| 11.4 | 0.54 | 0.80 | 0.51 | -0.03 | -0.19 | -0.01 | 2.80 | 2.85 | 2.84 | 0.03 | 0.01 | 0.03 | 1.325 | 1.069 | 123.48 | 19.1 |
| 11.5 | 0.53 | 0.74 | 0.52 | -0.05 | -0.16 | -0.01 | 2.65 | 2.90 | 2.78 | 0.03 | -0.05 | 0.03 | 1.311 | 1.058 | 123.36 | 18.9 |
| 11.6 | 0.58 | 0.62 | 0.53 | -0.07 | -0.15 | -0.03 | 2.61 | 2.78 | 2.75 | -0.01 | -0.06 | 0.02 | 1.294 | 1.047 | 123.07 | 18.6 |
| 11.7 | 0.54 | 0.66 | 0.43 | -0.04 | -0.12 | -0.02 | 2.53 | 2.62 | 2.68 | -0.05 | -0.13 | -0.01 | 1.267 | 1.030 | 122.17 | 18.3 |
| 11.8 | 0.55 | 0.74 | 0.43 | -0.01 | -0.04 | -0.01 | 2.39 | 2.60 | 2.49 | -0.06 | -0.13 | 0.01 | 1.253 | 0.996 | 119.13 | 17.4 |
| 11.9 | 0.63 | 0.69 | 0.52 | 0.04 | 0.00 | -0.03 | 2.28 | 2.61 | 2.44 | -0.04 | -0.08 | 0.01 | 1.251 | 0.976 | 117.67 | 16.9 |
| 12.0 | 0.73 | 0.67 | 0.50 | 0.02 | 0.03 | -0.03 | 2.22 | 2.49 | 2.36 | 0.00 | -0.03 | -0.02 | 1.241 | 0.951 | 115.61 | 16.2 |
| 12.1 | 0.84 | 0.74 | 0.62 | 0.02 | -0.03 | 0.01 | 2.20 | 2.45 | 2.23 | 0.00 | 0.02 | -0.03 | 1.253 | 0.915 | 112.25 | 15.3 |
| 12.2 | 0.95 | 0.74 | 0.76 | 0.02 | -0.09 | 0.01 | 2.26 | 2.44 | 2.27 | 0.01 | -0.03 | -0.01 | 1.281 | 0.908 | 112.28 | 15.0 |
| 12.3 | 0.94 | 0.74 | 0.77 | 0.01 | -0.05 | 0.01 | 2.38 | 2.40 | 2.35 | 0.01 | -0.07 | 0.00 | 1.290 | 0.921 | 114.79 | 15.3 |
| 12.4 | 0.86 | 0.78 | 0.78 | 0.01 | -0.01 | -0.01 | 2.40 | 2.35 | 2.36 | 0.00 | -0.08 | 0.00 | 1.287 | 0.921 | 115.76 | 15.3 |
| 12.5 | 0.84 | 0.84 | 0.78 | 0.03 | 0.03 | 0.01 | 2.37 | 2.39 | 2.45 | 0.03 | -0.04 | -0.03 | 1.296 | 0.926 | 117.38 | 15.4 |
| 13.0 | 0.60 | 0.67 | 0.50 | -0.01 | -0.08 | -0.01 | 2.41 | 2.30 | 2.27 | 0.01 | 0.02 | 0.02 | 1.222 | 0.951 | 125.32 | 16.3 |
| 13.5 | 0.46 | 0.52 | 0.48 | -0.05 | -0.03 | -0.04 | 1.95 | 2.20 | 2.01 | -0.01 | -0.04 | 0.03 | 1.139 | 0.902 | 123.35 | 15.4 |
| 14.0 | 0.74 | 0.65 | 0.59 | -0.01 | -0.05 | -0.02 | 1.89 | 2.00 | 1.82 | -0.02 | -0.02 | -0.02 | 1.156 | 0.823 | 116.75 | 13.2 |
| 14.5 | 0.65 | 0.62 | 0.66 | 0.05 | -0.04 | 0.03 | 2.05 | 1.91 | 1.80 | -0.01 | -0.02 | 0.00 | 1.155 | 0.831 | 122.13 | 13.4 |
| 15.0 | 0.55 | 0.57 | 0.56 | 0.01 | 0.00 | 0.03 | 1.75 | 1.87 | 1.81 | 0.02 | -0.05 | 0.02 | 1.107 | 0.817 | 124.21 | 13.3 |
| 15.5 | 0.72 | 0.65 | 0.67 | -0.01 | -0.03 | 0.00 | 1.67 | 1.62 | 1.62 | 0.01 | -0.06 | 0.02 | 1.108 | 0.739 | 116.13 | 11.2 |
| 16.0 | 0.81 | 0.82 | 0.74 | -0.01 | -0.06 | 0.00 | 1.64 | 1.67 | 1.69 | -0.01 | -0.06 | 0.01 | 1.149 | 0.727 | 117.87 | 10.7 |
| 16.5 | 0.79 | 0.83 | 0.75 | 0.04 | -0.01 | -0.02 | 1.93 | 1.90 | 1.75 | 0.00 | -0.07 | 0.01 | 1.185 | 0.784 | 131.10 | 12.0 |
| 17.0 | 0.33 | 0.51 | 0.47 | 0.02 | 0.00 | -0.02 | 1.94 | 1.97 | 1.77 | 0.00 | -0.05 | 0.03 | 1.091 | 0.868 | 149.54 | 14.9 |
| 17.5 | 0.34 | 0.42 | 0.56 | -0.01 | 0.01 | 0.01 | 1.63 | 1.68 | 1.67 | -0.01 | 0.01 | 0.00 | 1.038 | 0.799 | 141.67 | 13.4 |
| 18.0 | 0.42 | 0.43 | 0.50 | 0.02 | 0.01 | -0.01 | 1.53 | 1.66 | 1.67 | 0.01 | -0.02 | 0.03 | 1.032 | 0.785 | 143.22 | 13.0 |
| 18.5 | 0.42 | 0.37 | 0.43 | -0.03 | 0.02 | -0.02 | 1.56 | 1.54 | 1.57 | 0.02 | 0.01 | -0.01 | 1.004 | 0.775 | 145.33 | 13.0 |
| 19.0 | 0.34 | 0.28 | 0.33 | -0.01 | 0.03 | -0.03 | 1.55 | 1.63 | 1.62 | 0.01 | 0.03 | 0.00 | 0.987 | 0.811 | 156.21 | 14.3 |
| 19.5 | 0.33 | 0.13 | 0.23 | 0.00 | -0.04 | 0.01 | 1.43 | 1.44 | 1.40 | 0.00 | -0.01 | 0.00 | 0.915 | 0.777 | 153.63 | 14.4 |
| 20.0 | 0.34 | 0.23 | 0.11 | 0.00 | -0.02 | 0.00 | 1.37 | 1.36 | 1.42 | 0.00 | -0.05 | 0.01 | 0.903 | 0.765 | 154.98 | 14.2 |
| 20.5 | 0.13 | 0.23 | 0.12 | 0.00 | 0.01 | -0.01 | 1.38 | 1.31 | 1.31 | -0.03 | 0.00 | -0.03 | 0.868 | 0.770 | 159.94 | 15.0 |
| 21.0 | 0.14 | 0.25 | 0.14 | -0.01 | -0.01 | 0.00 | 1.29 | 1.20 | 1.19 | -0.01 | 0.00 | 0.01 | 0.840 | 0.729 | 155.15 | 14.2 |
| 21.5 | 0.15 | 0.27 | 0.27 | 0.01 | 0.00 | 0.01 | 1.13 | 1.21 | 1.04 | 0.00 | -0.02 | 0.00 | 0.831 | 0.678 | 147.80 | 12.9 |
| 22.0 | 0.25 | 0.20 | 0.24 | 0.01 | 0.04 | -0.01 | 1.09 | 1.24 | 1.12 | -0.01 | 0.01 | 0.00 | 0.839 | 0.686 | 152.91 | 12.9 |
| 22.5 | 0.21 | 0.09 | 0.25 | 0.01 | 0.01 | -0.01 | 1.06 | 1.01 | 1.00 | 0.00 | 0.00 | -0.02 | 0.781 | 0.655 | 149.36 | 13.3 |
| 23.0 | 0.32 | 0.29 | 0.35 | 0.01 | -0.02 | 0.00 | 1.04 | 0.96 | 1.03 | 0.00 | -0.01 | 0.00 | 0.830 | 0.608 | 141.64 | 10.7 |
| 23.5 | 0.09 | 0.24 | 0.22 | -0.01 | -0.02 | 0.00 | 1.12 | 1.13 | 1.32 | -0.02 | -0.02 | 0.05 | 0.833 | 0.716 | 170.57 | 14.1 |
| 24.0 | 0.05 | 0.18 | 0.17 | 0.02 | 0.00 | -0.01 | 1.09 | 1.10 | 1.06 | 0.01 | -0.03 | 0.00 | 0.783 | 0.692 | 168.34 | 14.4 |
| 24.5 | 0.12 | -0.18 | -0.03 | 0.00 | 0.01 | 0.01 | 1.07 | 1.20 | 1.11 | 0.02 | 0.02 | -0.02 | 0.742 | 0.760 | 188.71 | 17.9 |
| 25.0 | -0.20 | -0.18 | -0.25 | -0.01 | 0.03 | 0.00 | 0.93 | 0.87 | 1.00 | 0.00 | 0.01 | -0.01 | 0.611 | 0.765 | 193.89 | 23.1 |

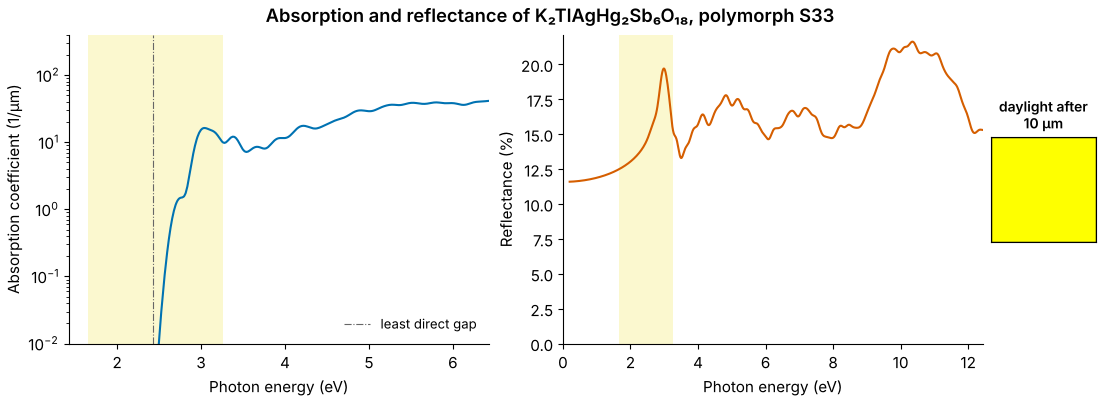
The absorption coefficient of the mean permittivity (left), and the reflectance face on as a mean over polarisations, smoothed by 0.05 eV (middle), moved up by 0.62 eV to HSE06's gap. Yellow marks the visible range. The square is the colour of daylight after 10 µm of the crystal, with no loss to reflection.

Daylight that has passed 10 µm of the crystal has the CIELAB coordinates L* 98, a* -25, b* 104, which is yellow. With no shift it has L* 20, a* 61, b* 34, which is dark red. Daylight and the eye are the CIE's standards, D65 and the observer of 1931.

These are the most prominent peaks of the mean ε₂ between bands below 12 eV, after smoothing by 0.1 eV. The shares are those of the transitions within 0.25 eV of each, by the shells on which they start and end.

| Energy (eV) | ε₂ | Largest shares |
| --- | --- | --- |
| 3.06 | 2.01 | O p → O p 14%, O p → Hg s 12% and O p → Sb s 8% |
| 5.30 | 2.85 | O p → O p 22%, O p → Sb s 13% and O p → Hg s 11% |
| 7.26 | 3.15 | O p → O p 23% and O p → Sb s 16% |
| 9.74 | 4.10 | O p → O p 17% and O p → Sb p 12% |

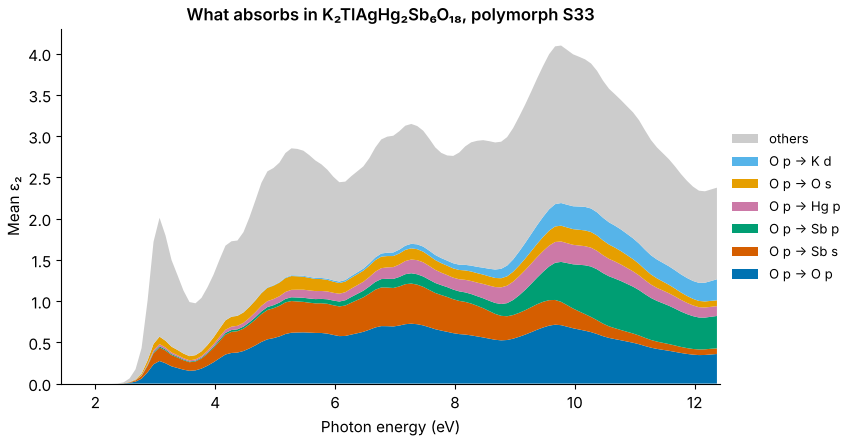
The mean ε₂, moved up by 0.62 eV to HSE06's gap, smoothed by 0.1 eV and split by the shells on which its transitions start and end. The shares are those at the coarser mesh's points, by the states' weights in the atoms' spheres.

#### Energy loss and films

A fast electron loses energy in proportion to −Im(1/ε), which peaks at a plasmon, where ε₁ passes through zero. A peak at which ε₁ stays far from zero comes from transitions between bands, and the main plasmon can lie above the range shown. Local fields, which are left out, move such peaks, and transitions above 30 eV count here only by their static part. The curve is highest near the end of its range, and isn't reliable there, since local fields can damp such a rise strongly and the calculated bands are running out.

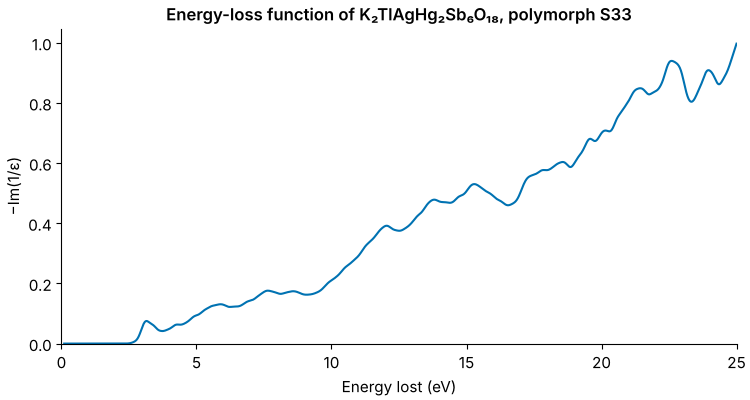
The loss function of the mean permittivity, as fast electrons would see it at small angles, moved up by 0.62 eV to HSE06's gap, smoothed by 0.1 eV.

| Peak (eV) | −Im(1/ε) | ε₁ there | ε₂ there |
| --- | --- | --- | --- |
| 22.60 | 0.94 | 0.21 | 1.02 |

A free-standing film of thickness d passes the share |(1 − r²) e^(iδ) / (1 − r² e^(2iδ))|² of the light, with r = (√ε − 1)/(√ε + 1) and δ = 2π √ε d/λ. The table gives it in %, for the mean permittivity.

| Wavelength (nm) | 50 nm | 200 nm | 1000 nm |
| --- | --- | --- | --- |
| 193 | 10.2 | 0.0 | 0.0 |
| 248 | 18.8 | 0.2 | 0.0 |
| 355 | 45.9 | 15.0 | 0.0 |
| 405 | 29.1 | 2.8 | 0.0 |
| 486 | 54.6 | 86.5 | 58.2 |
| 589 | 63.0 | 59.0 | 69.1 |
| 656 | 67.2 | 70.1 | 60.0 |
| 1064 | 83.2 | 79.2 | 91.4 |
| 1550 | 91.1 | 62.5 | 66.8 |
| 2500 | 96.3 | 69.6 | 66.5 |

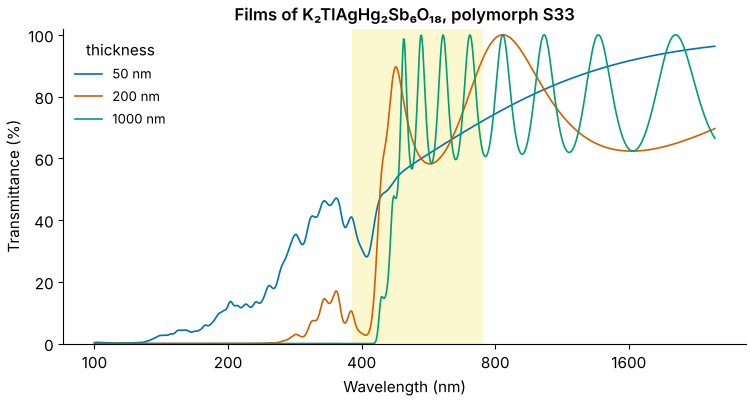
The transmittance of free-standing films of fine grains, with their interference fringes, moved up by 0.62 eV to HSE06's gap. Yellow marks the visible range.

#### Refractive index

Under the gap the principal indices are the roots of the tensor's eigenvalues, and the birefringence is the greatest less the least. The lattice's part, which lowers the index in the infrared, is left out.

| Wavelength (nm) | Least | Middle | Greatest | Mean | Birefringence |
| --- | --- | --- | --- | --- | --- |
| 589 | 2.063 | 2.107 | 2.267 | 2.146 | 0.204 |
| 656 | 2.043 | 2.086 | 2.221 | 2.117 | 0.178 |
| 1064 | 2.001 | 2.041 | 2.137 | 2.060 | 0.136 |
| 1550 | 1.990 | 2.028 | 2.116 | 2.045 | 0.126 |
| 2500 | 1.984 | 2.021 | 2.106 | 2.037 | 0.122 |
| 5000 | 1.981 | 2.018 | 2.101 | 2.033 | 0.120 |

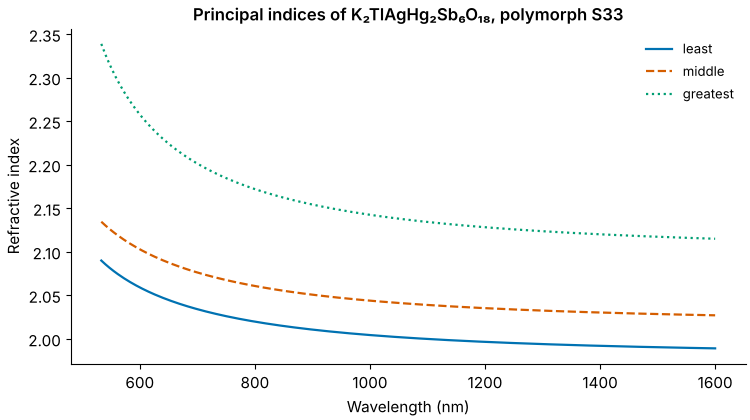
The three principal refractive indices where the crystal doesn't absorb by direct transitions, moved up by 0.62 eV to HSE06's gap. The lattice's part is left out.

Up to 1.82 eV the mean permittivity fits Sellmeier's form n² = 2.9468 + 1.1850 λ²/(λ² − 0.09885), with λ in µm, and misses by 1.7e-04 as a root mean square. From it come the group index, n − λ dn/dλ, and the dispersion of the group velocity, λ³/(2πc²) d²n/dλ². The lattice's part, which turns the dispersion negative in the infrared, is left out.

| Wavelength (nm) | Index | Group index | Dispersion (fs²/mm) |
| --- | --- | --- | --- |
| 1064 | 2.060 | 2.121 | 381 |
| 1550 | 2.045 | 2.071 | 225 |
| 2500 | 2.037 | 2.047 | 129 |

#### Excitons

The gap is indirect, so this is the exciton between the two band edges, and not the one that light makes directly. The band structure's run gave the edges' curvatures along x, y and z, as inverse masses in units of the free electron's: 0.672, 0.021, 0.273 for holes and 2.058, 2.131, 0.903 for electrons. Their means are 0.322 and 1.697, so the reduced mass is μ = 1/(0.322 + 1.697) = 0.495. With the electronic permittivity ε = 4.13, the hydrogen model binds an exciton by 13.606 eV × μ/ε² = 395 meV, at a radius of 0.529 Å × ε/μ = 4.4 Å. That radius is under 8 Å, the least at which the model is trusted here, so the number only says that the exciton is tightly bound.

#### As a solar absorber

A film of thickness d with a mirror behind it absorbs the share 1 − exp(−2αd) of each energy in the standard spectrum AM1.5G (ASTM G173, 1000 W/m²), which gives its short-circuit current J. Its dark current is taken as the emission of a perfect absorber with its gap of 2.3051 eV, without spin–orbit coupling, at 300 K: J₀ = 2πq (kT)³ (x² + 2x + 2) exp(−x)/(h³c²) = 4.20e-33 mA/cm², with q the electron's charge and x the gap over kT. So a weak edge lowers the current, and isn't allowed to raise the open-circuit voltage, V = kT ln(J/J₀ + 1)/q. The efficiency is the greatest power on the diode's curve, J × V × the fill factor, over the sunlight's. All the sunlight above the gap would give 8.9 mA/cm² and 16.4%, which is Shockley and Queisser's limit. Defects, reflection and transport are left out.

| Thickness (nm) | J (mA/cm²) | Share of the light above the gap (%) | V (V) | Fill factor | Efficiency (%) |
| --- | --- | --- | --- | --- | --- |
| 50 | 2.02 | 23 | 1.946 | 0.930 | 3.7 |
| 100 | 2.83 | 32 | 1.954 | 0.930 | 5.1 |
| 200 | 3.50 | 39 | 1.960 | 0.930 | 6.4 |
| 500 | 4.31 | 49 | 1.965 | 0.931 | 7.9 |
| 1000 | 4.85 | 55 | 1.968 | 0.931 | 8.9 |
| 2000 | 5.24 | 59 | 1.970 | 0.931 | 9.6 |
| 5000 | 5.62 | 63 | 1.972 | 0.931 | 10.3 |

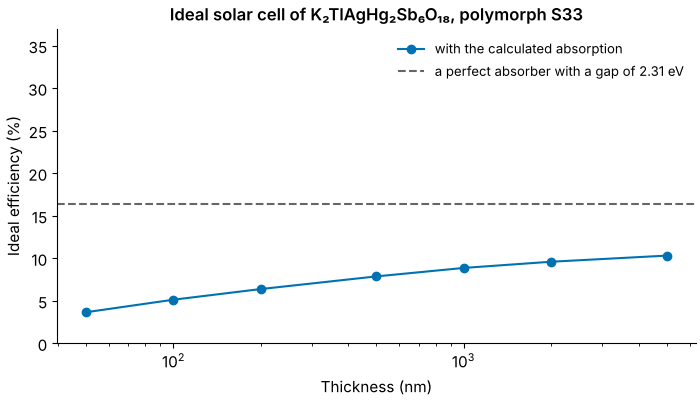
An ideal solar cell's efficiency against the film's thickness, with two passes of the light and a perfect absorber's dark current.

#### Error bars

Each value was found again from the coarser mesh's spectrum, and with the gap raised by its own error bar. Its error bar is the root of the sum of the two changes' squares. That covers the sampling of the Brillouin zone alone. The last column has each value with r²SCAN+rVV10's own gap, and so shows how much it hangs on the functional. Neither covers excitons, local fields or the lattice's motion.

|  | Finer mesh | Coarser mesh | Gap raised by its error bar | ± | With no shift |
| --- | --- | --- | --- | --- | --- |
| Mean electronic permittivity after the shift | 4.132 | 4.113 | 4.126 | 0.019 | 4.431 |
| Least principal permittivity | 3.920 | 3.915 | 3.915 | 0.007 | 4.173 |
| Greatest principal permittivity | 4.407 | 4.395 | 4.400 | 0.013 | 4.775 |
| Mean index at 589 nm | 2.1458 | 2.1401 | 2.1432 | 0.0063 | – |
| Birefringence at 589 nm without local fields | 0.2043 | 0.2006 | 0.2024 | 0.0042 | – |
| Energy at which absorption first reaches 1 per µm (eV) | 2.681 | 2.775 | 2.693 | 0.095 | 2.093 |
| Absorption 0.5 eV above the least direct gap (1/µm) | 8.68 | 8.44 | 8.73 | 0.25 | 6.77 |
| Absorption 1 eV above the least direct gap (1/µm) | 11.15 | 7.03 | 11.18 | 4.12 | 9.00 |
| Ideal solar efficiency of a 500 nm film (%) | 7.88 | 6.30 | 7.72 | 1.58 | 16.40 |
| Ideal solar efficiency of a 2 µm film (%) | 9.60 | 7.09 | 9.42 | 2.51 | 19.19 |
| Solar limit of a perfect absorber with the same gap (%) | 16.39 | 16.39 | 16.14 | 0.26 | 29.26 |
| Reflectance at 589 nm (%) | 13.26 | 13.18 | 13.22 | 0.09 | 16.58 |

The error bar of HSE06's gaps is the 0.0123 eV between its two meshes, and covers the mesh alone.

#### Limits

The least gap is 0.12 eV under the least direct one, and absorption between the two, which needs a phonon, is left out.

The shift rests on HSE06. Another hybrid can give another gap, which the error bars don't cover.

The exciton's radius is too small for the hydrogen model, so its binding is only a rough size.

Local fields differ between the axes, so they can change the birefringence by far more than its error bar here. A self-consistent response to a field includes them, and this spectrum doesn't.

Gaussians at a few k-points give the absorption just above the edge as separate bumps, and what they spill under the least direct gap is cut from ε₂ but kept in ε₁. So the onset and any thin film's efficiency are rough.

HSE06's gap may not have fully settled, since a run with more cycles gives a slightly different one. The error bars don't cover that.



Further known sources of error: the limited number of empty bands; the electrons' incomplete convergence.

## Carrier masses of K2TlAgHg2Sb6O18 (S33)

The bands are VASP's, in r²SCAN, with a Hubbard U where the polymorph has one.

The values are those of state S33, which stands for the polymorph.

### The bands

The cell, in Å, is the one relaxed in r²SCAN+rVV10, with 60 atoms. Tensors below are in its Cartesian frame, directions in square brackets are the nearest short multiples of its vectors, within 8°, and k-points are fractions of its reciprocal vectors.

```
    7.3914     0.0015     0.0015
   -0.0125    10.3788    -0.0027
   -3.6046    -5.1753    11.0561
```

The density was found in r²SCAN without spin–orbit coupling, in VASP, with plane waves to 500 eV on a 4×3×3 mesh. rVV10, which serves the forces, is left out.

VASP printed these iterations, with the energy, its change and the residuals:

```
       N       E                     dE             d eps       ncg     rms          rms(c)
DAV:   1    -0.989999720519E+03   -0.99000E+03   -0.49673E+01 23832   0.794E+01    0.159E+01
DAV:   2    -0.985074614804E+03    0.49251E+01   -0.15594E+01 24288   0.595E+01    0.434E+00
DAV:   3    -0.985206857255E+03   -0.13224E+00   -0.63289E+00 25720   0.171E+01    0.242E+00
DAV:   4    -0.985223735282E+03   -0.16878E-01   -0.80813E-01 26056   0.829E+00    0.132E+00
DAV:   5    -0.985226442563E+03   -0.27073E-02   -0.86611E-02 26000   0.242E+00    0.102E+00
DAV:   6    -0.985228090955E+03   -0.16484E-02   -0.32034E-02 25472   0.152E+00    0.359E-01
DAV:   7    -0.985227901994E+03    0.18896E-03   -0.12426E-02 24648   0.127E+00    0.233E-01
DAV:   8    -0.985228019362E+03   -0.11737E-03   -0.25252E-03 20456   0.417E-01    0.170E-01
DAV:   9    -0.985227877407E+03    0.14195E-03   -0.42138E-04 10816   0.364E-01    0.824E-02
DAV:  10    -0.985227984622E+03   -0.10721E-03   -0.17120E-03 18848   0.237E-01    0.642E-02
DAV:  11    -0.985227929693E+03    0.54929E-04   -0.15277E-04  9728   0.216E-01    0.595E-02
DAV:  12    -0.985227940224E+03   -0.10531E-04   -0.88469E-05  9664   0.134E-01
   1 F= -.98522794E+03 E0= -.98522794E+03  d E =-.492270E-11
```

Transport needs the bands' slopes within a few kT of each edge, which a uniform mesh smooths over where a valley is narrow. So the levels were found on a 6×6×4 mesh, and its spacing was then halved at some of the places where a band bends sharply near an edge, the sharpest first. That gave 96 distinct k-points, 76 of them on the uniform mesh. 15 valence and 4 conduction bands come within 1.2 eV of the edges, and BoltzTraP2 fitted each by a Fourier series that reaches 104 Å in real space. The density, the levels and the fit took 21210 s on 16 CPUs (AMD EPYC).

These are the levels in eV that VASP returned at those k-points, beginning with the nearest to either edge. V1 is the highest valence level and C1 the lowest conduction level.

| k | V3 | V2 | V1 | C1 | C2 | C3 |
| --- | --- | --- | --- | --- | --- | --- |
| (0, 0, 0) | 3.6203 | 3.6315 | 4.0922 | 5.9042 | 6.3808 | 6.7659 |
| (0.5, 0, 0.5) | 3.6492 | 4.0952 | 4.2119 | 6.7585 | 6.9701 | 7.1306 |
| (0.5, 0.167, 0.5) | 3.6439 | 4.1003 | 4.2082 | 6.7615 | 6.9441 | 7.1388 |
| (0.5, 0.333, 0.25) | 3.6206 | 4.1085 | 4.2069 | 6.7192 | 6.9615 | 7.2184 |
| (0.5, 0.167, 0.25) | 3.6411 | 4.1025 | 4.2046 | 6.7204 | 6.9648 | 7.1550 |
| (0.5, 0.5, 0) | 3.6153 | 4.1171 | 4.2001 | 6.6872 | 6.9668 | 7.2549 |
| (0.5, 0.333, 0.5) | 3.6412 | 4.1127 | 4.1987 | 6.7622 | 6.9099 | 7.1933 |
| (0.5, 0.5, 0.25) | 3.6241 | 4.1181 | 4.1967 | 6.7277 | 6.9259 | 7.2695 |
| (0, 0, 0.125) | 3.6138 | 3.6416 | 4.0767 | 5.9222 | 6.3737 | 6.7847 |
| (0.5, 0, 0.25) | 3.6601 | 4.1046 | 4.1929 | 6.7335 | 6.9228 | 7.1395 |
| (0.5, 0.333, 0) | 3.6308 | 4.1176 | 4.1925 | 6.6927 | 6.9487 | 7.2532 |
| (0.5, 0.5, 0.5) | 3.6419 | 4.1205 | 4.1923 | 6.7602 | 6.8991 | 7.2265 |
| (0, 0.083, 0) | 3.6221 | 3.6370 | 4.0852 | 5.9268 | 6.3779 | 6.7628 |
| (0.333, 0, −0.25) | 3.6463 | 3.9640 | 4.1899 | 6.4992 | 6.6600 | 6.9523 |
| (0, 0.083, −0.125) | 3.6201 | 3.6373 | 4.0802 | 5.9334 | 6.3718 | 6.7724 |
| (0.5, 0.333, −0.25) | 3.6457 | 4.1235 | 4.1823 | 6.7344 | 6.9013 | 7.2587 |
| (0.5, 0.167, −0.25) | 3.6619 | 4.1156 | 4.1813 | 6.7382 | 6.8991 | 7.1853 |
| (0.333, 0.167, −0.25) | 3.6456 | 3.9741 | 4.1801 | 6.5413 | 6.6594 | 6.9439 |
| (0.333, −0.167, −0.25) | 3.6478 | 3.9736 | 4.1759 | 6.5755 | 6.6787 | 6.9496 |
| (0.5, 0.167, 0) | 3.6581 | 4.1202 | 4.1751 | 6.7047 | 6.9192 | 7.2342 |
| (0.083, 0, 0) | 3.6140 | 3.6635 | 4.0985 | 5.9440 | 6.4033 | 6.7887 |
| (0.333, −0.167, 0) | 3.6510 | 3.9776 | 4.1730 | 6.5237 | 6.6574 | 7.0053 |
| (0.5, 0, 0) | 3.6709 | 4.1229 | 4.1645 | 6.7105 | 6.9090 | 7.2175 |
| (0, 0.083, 0.125) | 3.6166 | 3.6510 | 4.0600 | 5.9530 | 6.3732 | 6.7923 |
| (0.333, 0, 0) | 3.6544 | 3.9801 | 4.1620 | 6.4687 | 6.6726 | 7.0246 |
| (0.083, 0, −0.125) | 3.6227 | 3.6536 | 4.0940 | 5.9555 | 6.3998 | 6.7874 |
| (0.333, −0.333, 0) | 3.6373 | 3.9958 | 4.1590 | 6.5923 | 6.7525 | 6.9653 |
| (0.333, 0.167, 0.5) | 3.6362 | 3.9862 | 4.1574 | 6.5836 | 6.7071 | 6.9480 |
| (0, 0, 0.25) | 3.6091 | 3.6571 | 4.0330 | 5.9618 | 6.3743 | 6.8314 |
| (0.083, −0.083, 0) | 3.6188 | 3.6622 | 4.0958 | 5.9646 | 6.3999 | 6.7828 |
| (0, 0.083, −0.25) | 3.6127 | 3.6506 | 4.0457 | 5.9674 | 6.3655 | 6.8152 |
| (0.083, 0, 0.125) | 3.6084 | 3.6775 | 4.0733 | 5.9675 | 6.3971 | 6.8230 |
| (0.083, 0.083, −0.125) | 3.6204 | 3.6595 | 4.0935 | 5.9679 | 6.3995 | 6.7771 |
| (0.333, 0.333, 0.5) | 3.6320 | 4.0023 | 4.1491 | 6.6308 | 6.7892 | 6.8965 |
| (0.333, 0.333, −0.25) | 3.6420 | 4.0037 | 4.1481 | 6.6357 | 6.6977 | 6.9700 |
| (0.333, −0.333, −0.25) | 3.6338 | 4.0044 | 4.1430 | 6.6262 | 6.7654 | 7.0202 |
| (0.333, 0, 0.5) | 3.6417 | 3.9897 | 4.1417 | 6.5477 | 6.7317 | 6.9927 |
| (0.333, 0.167, 0) | 3.6490 | 4.0040 | 4.1343 | 6.5026 | 6.7229 | 7.0525 |
| (0, 0.083, 0.25) | 3.6164 | 3.6645 | 4.0100 | 5.9884 | 6.3896 | 6.8484 |
| (0, 0, 0.375) | 3.6213 | 3.6720 | 3.9734 | 5.9909 | 6.4132 | 6.8940 |
| (0, 0.167, 0) | 3.6292 | 3.6501 | 4.0642 | 5.9925 | 6.3696 | 6.7553 |
| (0.333, 0.5, 0) | 3.6183 | 4.0297 | 4.1227 | 6.5723 | 6.8812 | 7.0513 |
| (0.083, 0, −0.25) | 3.6305 | 3.6534 | 4.0602 | 5.9959 | 6.3923 | 6.8199 |
| (0.083, 0.083, 0.125) | 3.6079 | 3.6877 | 4.0542 | 5.9964 | 6.4024 | 6.8327 |
| (0.333, −0.333, 0.25) | 3.6447 | 4.0247 | 4.1193 | 6.5929 | 6.7388 | 7.1271 |
| (0, 0.083, −0.375) | 3.6160 | 3.6668 | 3.9896 | 5.9983 | 6.3965 | 6.8765 |
| (0, 0, 0.5) | 3.6360 | 3.6857 | 3.9382 | 5.9985 | 6.4477 | 6.9635 |
| (0.333, 0.5, −0.25) | 3.6299 | 4.0306 | 4.1187 | 6.6372 | 6.7695 | 7.1357 |
| (0.333, 0.5, 0.25) | 3.6287 | 4.0349 | 4.1164 | 6.5993 | 6.8156 | 7.1456 |
| (0.167, 0, 0) | 3.6210 | 3.7389 | 4.1161 | 6.0605 | 6.4668 | 6.8507 |
| (0.333, 0.5, 0.5) | 3.6370 | 4.0341 | 4.1145 | 6.6207 | 6.8354 | 7.0185 |
| (0.333, −0.167, 0.5) | 3.6422 | 4.0144 | 4.1131 | 6.5591 | 6.7790 | 7.1044 |
| (0.083, 0, 0.25) | 3.6094 | 3.6929 | 4.0236 | 6.0055 | 6.4121 | 6.8757 |
| (0.333, −0.167, 0.25) | 3.6558 | 4.0198 | 4.1083 | 6.5248 | 6.7389 | 7.1130 |
| (0.167, −0.167, 0) | 3.6294 | 3.7389 | 4.1076 | 6.1399 | 6.4546 | 6.8278 |
| (0.083, −0.083, 0.25) | 3.6141 | 3.6876 | 4.0381 | 6.0117 | 6.3986 | 6.8613 |
| (0, 0.167, −0.25) | 3.6246 | 3.6489 | 4.0456 | 6.0123 | 6.3562 | 6.7925 |
| (0.333, 0.333, 0) | 3.6315 | 4.0402 | 4.1042 | 6.5424 | 6.8179 | 7.1682 |
| (0.333, 0.333, 0.25) | 3.6267 | 4.0409 | 4.1034 | 6.5516 | 6.8532 | 7.1699 |
| (0.167, 0, −0.25) | 3.6311 | 3.7279 | 4.1012 | 6.1038 | 6.4586 | 6.8424 |
| (0.167, 0.167, −0.25) | 3.6257 | 3.7418 | 4.1005 | 6.1539 | 6.4545 | 6.8073 |
| (0.333, 0, 0.25) | 3.6486 | 4.0267 | 4.0929 | 6.4970 | 6.7751 | 7.1340 |
| (0.083, −0.083, −0.25) | 3.6338 | 3.6622 | 4.0400 | 6.0272 | 6.4004 | 6.8338 |
| (0.333, 0.167, 0.25) | 3.6362 | 4.0382 | 4.0901 | 6.5098 | 6.8272 | 7.1930 |
| (0.083, 0, −0.375) | 3.6386 | 3.6687 | 4.0053 | 6.0322 | 6.4187 | 6.8741 |
| (0.333, −0.333, 0.5) | 3.6440 | 4.0539 | 4.0832 | 6.5879 | 6.8055 | 7.2578 |
| (0, 0.167, 0.25) | 3.6306 | 3.6721 | 3.9791 | 6.0353 | 6.4197 | 6.8760 |
| (0, 0.167, 0.5) | 3.6370 | 3.6905 | 3.9428 | 6.0376 | 6.4533 | 6.9454 |
| (0.167, 0.167, 0) | 3.6178 | 3.7643 | 4.0795 | 6.1440 | 6.4719 | 6.8567 |
| (0.083, 0.083, −0.375) | 3.6378 | 3.6617 | 4.0209 | 6.0384 | 6.4031 | 6.8562 |
| (0.167, −0.167, −0.25) | 3.6410 | 3.7466 | 4.0616 | 6.2005 | 6.4721 | 6.8646 |
| (0.167, −0.333, 0) | 3.6455 | 3.7714 | 4.0538 | 6.3657 | 6.4349 | 6.7858 |
| (0.167, −0.167, 0.25) | 3.6371 | 3.7716 | 4.0533 | 6.1674 | 6.4710 | 6.9210 |
| (0.167, 0.333, −0.25) | 3.6291 | 3.7882 | 4.0515 | 6.3613 | 6.4343 | 6.7570 |
| (0.167, −0.333, 0.25) | 3.6478 | 3.7978 | 4.0338 | 6.3426 | 6.4404 | 6.8697 |
| (0.167, 0, 0.25) | 3.6232 | 3.7758 | 4.0330 | 6.1235 | 6.5022 | 6.9449 |
| (0.167, 0.167, 0.5) | 3.6358 | 3.7757 | 4.0263 | 6.2015 | 6.5045 | 6.9082 |
| (0.167, 0.333, 0.5) | 3.6340 | 3.8108 | 4.0154 | 6.3358 | 6.5044 | 6.8476 |
| (0.167, 0.333, 0) | 3.6262 | 3.8233 | 4.0065 | 6.2976 | 6.5218 | 6.9042 |
| (0.167, 0, 0.5) | 3.6417 | 3.7779 | 4.0060 | 6.1598 | 6.5298 | 6.9483 |
| (0, 0.333, −0.25) | 3.6469 | 3.6818 | 4.0017 | 6.2256 | 6.3182 | 6.7190 |
| (0.167, −0.333, −0.25) | 3.6531 | 3.8165 | 3.9936 | 6.3231 | 6.5480 | 6.9498 |
| (0.167, 0.167, 0.25) | 3.6298 | 3.8129 | 3.9901 | 6.1713 | 6.5711 | 7.0105 |
| (0, 0.333, 0) | 3.6532 | 3.6911 | 3.9829 | 6.2138 | 6.3519 | 6.7520 |
| (0.167, −0.167, 0.5) | 3.6391 | 3.8148 | 3.9794 | 6.1922 | 6.5757 | 7.0530 |
| (0, 0.333, 0.25) | 3.6599 | 3.7493 | 3.8988 | 6.1410 | 6.5251 | 6.9908 |
| (0.167, 0.5, 0.25) | 3.6484 | 3.8560 | 3.9759 | 6.3539 | 6.6341 | 6.8178 |
| (0.167, 0.5, 0) | 3.6470 | 3.8494 | 3.9757 | 6.3737 | 6.5957 | 6.8613 |
| (0.167, 0.5, −0.25) | 3.6429 | 3.8608 | 3.9695 | 6.3885 | 6.5883 | 6.8145 |
| (0.167, 0.5, 0.5) | 3.6451 | 3.8677 | 3.9683 | 6.3768 | 6.6104 | 6.8189 |
| (0, 0.333, 0.5) | 3.6522 | 3.7316 | 3.9295 | 6.1599 | 6.4610 | 6.8993 |
| (0.167, −0.333, 0.5) | 3.6520 | 3.8715 | 3.9503 | 6.2783 | 6.6130 | 7.0938 |
| (0.167, 0.333, 0.25) | 3.6439 | 3.8790 | 3.9406 | 6.2567 | 6.6571 | 7.0947 |
| (0, 0.5, 0.25) | 3.6594 | 3.7712 | 3.9052 | 6.2403 | 6.5746 | 6.6355 |
| (0, 0.5, 0.5) | 3.6593 | 3.7796 | 3.9014 | 6.2671 | 6.4673 | 6.7799 |
| (0, 0.5, 0) | 3.6676 | 3.7655 | 3.8955 | 6.3012 | 6.4191 | 6.8124 |

BoltzTraP2 returned 4.2132 eV for the valence band's top and 5.9042 eV for the conduction band's bottom. Their difference is a gap of 1.691 eV, against 1.682 eV in the run that relaxed the cell, which had rVV10 and other settings. A semilocal gap is too narrow, and a hybrid functional widens it by mixing in exact exchange. In separate runs in our DFT code, the dielectric-dependent hybrid of r²SCAN made this state's gap 1.498 eV wider than r²SCAN did, so for transport the two sides were moved that much further apart. That matters only for carriers that heat excites across it, and leaves the masses as they are.

A series can swing between its points, so 40 further k-points beside the edges were calculated and kept out of the fit:

| k | V1 calculated | V1 fitted | C1 calculated | C1 fitted |
| --- | --- | --- | --- | --- |
| (−0.005, −0.005, 0.018) | 4.0921 | 4.0920 | 5.9047 | 5.9047 |
| (0.026, −0.028, 0.013) | 4.0924 | 4.0924 | 5.9105 | 5.9108 |
| (0.016, 0.079, −0.048) | 4.0877 | 4.0878 | 5.9243 | 5.9249 |
| (0.068, 0.021, −0.088) | 4.0956 | 4.0956 | 5.9358 | 5.9363 |
| (−0.005, −0.005, 0.268) | 4.0272 | 4.0272 | 5.9665 | 5.9665 |
| (0.026, −0.028, 0.263) | 4.0279 | 4.0279 | 5.9690 | 5.9692 |
| (0.016, 0.079, 0.202) | 4.0295 | 4.0295 | 5.9757 | 5.9760 |
| (0.068, 0.021, 0.162) | 4.0565 | 4.0565 | 5.9686 | 5.9691 |
| (−0.005, −0.005, −0.482) | 3.9387 | 3.9388 | 5.9986 | 5.9986 |
| (0.026, −0.028, −0.487) | 3.9398 | 3.9407 | 6.0039 | 6.0039 |
| (0.016, 0.079, 0.452) | 3.9365 | 3.9389 | 6.0085 | 6.0091 |
| (0.068, 0.021, 0.412) | 3.9521 | 3.9552 | 6.0229 | 6.0235 |
| (−0.005, 0.162, 0.018) | 4.0632 | 4.0632 | 5.9906 | 5.9898 |
| (0.026, 0.139, 0.013) | 4.0690 | 4.0688 | 5.9727 | 5.9710 |
| (0.016, 0.246, −0.048) | 4.0391 | 4.0416 | 6.0842 | 6.0990 |
| (0.068, 0.188, −0.088) | 4.0691 | 4.0705 | 6.0327 | 6.0436 |
| (−0.005, 0.162, −0.232) | 4.0505 | 4.0507 | 6.0048 | 6.0055 |
| (0.026, 0.139, −0.237) | 4.0560 | 4.0561 | 5.9918 | 5.9907 |
| (0.016, 0.246, −0.298) | 4.0228 | 4.0231 | 6.1013 | 6.1100 |
| (0.068, 0.188, −0.338) | 4.0333 | 4.0333 | 6.0736 | 6.0726 |
| (0.495, −0.005, −0.482) | 4.2119 | 4.2119 | 6.7583 | 6.7581 |
| (−0.474, −0.028, −0.487) | 4.2100 | 4.2101 | 6.7534 | 6.7527 |
| (−0.484, 0.079, 0.452) | 4.2114 | 4.2117 | 6.7558 | 6.7560 |
| (−0.432, 0.021, 0.412) | 4.2081 | 4.2083 | 6.7315 | 6.7179 |
| (0.495, 0.162, 0.268) | 4.2045 | 4.2046 | 6.7227 | 6.7232 |
| (−0.474, 0.139, 0.263) | 4.2104 | 4.2106 | 6.7253 | 6.7242 |
| (−0.484, 0.246, 0.202) | 4.2077 | 4.2075 | 6.7106 | 6.7117 |
| (−0.432, 0.188, 0.162) | 4.2081 | 4.2075 | 6.6923 | 6.6898 |
| (0.495, 0.162, −0.482) | 4.2081 | 4.2080 | 6.7620 | 6.7615 |
| (−0.474, 0.139, −0.487) | 4.2022 | 4.2026 | 6.7573 | 6.7552 |
| (−0.484, 0.246, 0.452) | 4.2043 | 4.2045 | 6.7589 | 6.7586 |
| (−0.432, 0.188, 0.412) | 4.1966 | 4.1970 | 6.7330 | 6.7294 |
| (0.495, 0.329, 0.268) | 4.2068 | 4.2068 | 6.7224 | 6.7225 |
| (−0.474, 0.306, 0.263) | 4.2087 | 4.2093 | 6.7229 | 6.7256 |
| (−0.484, 0.412, 0.202) | 4.2039 | 4.2040 | 6.7120 | 6.7127 |
| (−0.432, 0.354, 0.162) | 4.2005 | 4.2014 | 6.6895 | 6.6965 |
| (0.495, 0.495, 0.018) | 4.2000 | 4.2000 | 6.6873 | 6.6872 |
| (−0.474, 0.472, 0.013) | 4.1989 | 4.1990 | 6.6849 | 6.6852 |
| (−0.484, −0.421, −0.048) | 4.1974 | 4.1971 | 6.6858 | 6.6844 |
| (−0.432, −0.479, −0.088) | 4.1834 | 4.1828 | 6.6679 | 6.6659 |

Over all the bands, weighted by how near each level is to its edge, the root mean square miss is 1.6 meV. The series overshoots the calculated edges by 1 meV at most.

### Valleys and band edges

A valley is a minimum of a band's distance from the gap. Minima with a barrier of under 15 meV between them count as one valley, which is placed at a point of symmetry if it holds one, and its depth is that of its lowest point. These lie within 0.3 eV of their edge. Copies are those that symmetry makes, less any that are joined in that way, and more copies or bands hold more carriers at the same energy.

| Carriers | k | Depth (eV) | Copies | Bands |
| --- | --- | --- | --- | --- |
| holes | (0.5, 0, 0.5) | 0.000 | 1 | 1 |
| holes | (0.5, 0, 0) | 0.089 | 1 | 1 |
| electrons | (0, 0, 0) | 0.000 | 1 | 1 |

The highest valence band is 0.32 eV wide among the calculated points, and the lowest conduction band 0.86 eV.

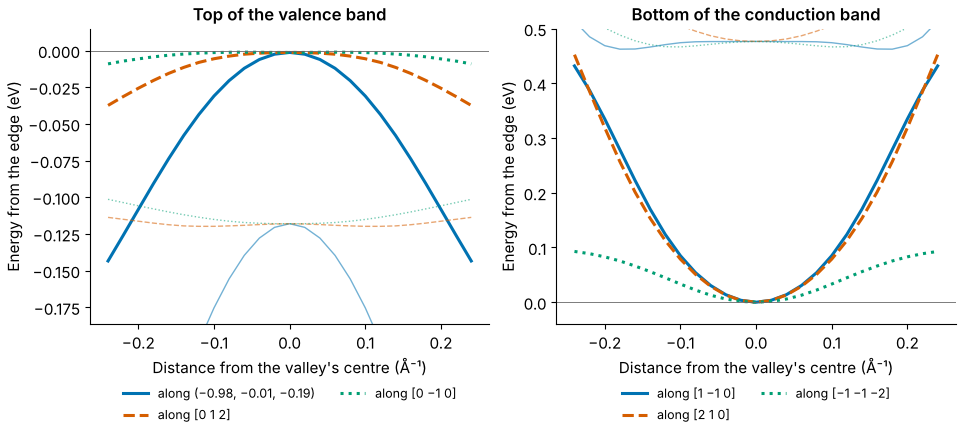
The interpolated bands of K2TlAgHg2Sb6O18 (S33) near each edge, in r²SCAN, along the three principal axes of that side's conductivity. Thick lines are the band at the edge, and thin ones any of the next three that come into view. The two panels have their own scales.

The band at the holes' edge, in eV from that edge, through k = (0.5, 0, 0.5):

| Distance (Å⁻¹) | Along (−0.98, −0.01, −0.19) | Along [0 1 2] | Along [0 −1 0] |
| --- | --- | --- | --- |
| −0.24 | −0.1434 | −0.0374 | −0.0091 |
| −0.22 | −0.1260 | −0.0314 | −0.0072 |
| −0.20 | −0.1083 | −0.0257 | −0.0057 |
| −0.18 | −0.0907 | −0.0204 | −0.0043 |
| −0.16 | −0.0738 | −0.0156 | −0.0032 |
| −0.14 | −0.0579 | −0.0115 | −0.0024 |
| −0.12 | −0.0436 | −0.0081 | −0.0018 |
| −0.10 | −0.0310 | −0.0056 | −0.0014 |
| −0.08 | −0.0205 | −0.0038 | −0.0012 |
| −0.06 | −0.0121 | −0.0025 | −0.0011 |
| −0.04 | −0.0061 | −0.0018 | −0.0012 |
| −0.02 | −0.0025 | −0.0014 | −0.0013 |
| 0.00 | −0.0013 | −0.0013 | −0.0013 |
| 0.02 | −0.0025 | −0.0014 | −0.0013 |
| 0.04 | −0.0061 | −0.0018 | −0.0012 |
| 0.06 | −0.0121 | −0.0025 | −0.0011 |
| 0.08 | −0.0205 | −0.0038 | −0.0012 |
| 0.10 | −0.0310 | −0.0056 | −0.0014 |
| 0.12 | −0.0436 | −0.0081 | −0.0018 |
| 0.14 | −0.0579 | −0.0115 | −0.0024 |
| 0.16 | −0.0738 | −0.0156 | −0.0032 |
| 0.18 | −0.0907 | −0.0204 | −0.0043 |
| 0.20 | −0.1083 | −0.0257 | −0.0057 |
| 0.22 | −0.1260 | −0.0314 | −0.0072 |
| 0.24 | −0.1434 | −0.0374 | −0.0091 |

Its rise is its mean move away from the gap at ±0.04 Å⁻¹, and a parabola has m/mₑ = 3.81 eV Å² × k² over that rise. These masses are the fitted series' at this one point, and the next section's average over all the warm carriers. A rise that is smaller than the fit's miss of 1.6 meV gives only a rough one.

| Along | Rise (meV) | Mass (mₑ) |
| --- | --- | --- |
| (−0.98, −0.01, −0.19) | 4.80 | 1.3 |
| [0 1 2] | 0.50 | 12 |
| [0 −1 0] | −0.10 | flat |

The band at the electrons' edge, in eV from that edge, through k = (0, 0, 0):

| Distance (Å⁻¹) | Along [1 −1 0] | Along [2 1 0] | Along [−1 −1 −2] |
| --- | --- | --- | --- |
| −0.24 | 0.4319 | 0.4524 | 0.0928 |
| −0.22 | 0.3872 | 0.3851 | 0.0887 |
| −0.20 | 0.3350 | 0.3190 | 0.0829 |
| −0.18 | 0.2789 | 0.2570 | 0.0754 |
| −0.16 | 0.2228 | 0.2015 | 0.0662 |
| −0.14 | 0.1703 | 0.1534 | 0.0559 |
| −0.12 | 0.1239 | 0.1127 | 0.0447 |
| −0.10 | 0.0850 | 0.0787 | 0.0332 |
| −0.08 | 0.0540 | 0.0509 | 0.0222 |
| −0.06 | 0.0305 | 0.0291 | 0.0128 |
| −0.04 | 0.0137 | 0.0131 | 0.0058 |
| −0.02 | 0.0035 | 0.0033 | 0.0015 |
| 0.00 | 0.0000 | 0.0000 | 0.0000 |
| 0.02 | 0.0035 | 0.0033 | 0.0015 |
| 0.04 | 0.0137 | 0.0131 | 0.0058 |
| 0.06 | 0.0305 | 0.0291 | 0.0128 |
| 0.08 | 0.0540 | 0.0509 | 0.0222 |
| 0.10 | 0.0850 | 0.0787 | 0.0332 |
| 0.12 | 0.1239 | 0.1127 | 0.0447 |
| 0.14 | 0.1703 | 0.1534 | 0.0559 |
| 0.16 | 0.2228 | 0.2015 | 0.0662 |
| 0.18 | 0.2789 | 0.2570 | 0.0754 |
| 0.20 | 0.3350 | 0.3190 | 0.0829 |
| 0.22 | 0.3872 | 0.3851 | 0.0887 |
| 0.24 | 0.4319 | 0.4524 | 0.0928 |

Its rises and masses are found in the same way.

| Along | Rise (meV) | Mass (mₑ) |
| --- | --- | --- |
| [1 −1 0] | 13.70 | 0.44 |
| [2 1 0] | 13.10 | 0.47 |
| [−1 −1 −2] | 5.80 | 1.1 |

### Effective masses

The mass that counts for conduction averages over every valley and band that the carriers occupy. With one time τ between collisions, σ = ne²τ/m, so the calculated σ/τ and n give the tensor 1/m without any knowledge of τ.

For holes at 300 K, BoltzTraP2 returned these densities and conductivities, with σ/τ in 10¹⁶ S/(m s):

| Fermi level into the band (eV) | Holes per cm³ | xx | xy | xz | yy | yz | zz |
| --- | --- | --- | --- | --- | --- | --- | --- |
| −0.260 | 1.18×10¹⁶ | 0.0254 | 0.0003 | 0.0039 | 0.0019 | 0.0002 | 0.0058 |
| −0.240 | 2.55×10¹⁶ | 0.0550 | 0.0006 | 0.0084 | 0.0041 | 0.0004 | 0.0125 |
| −0.220 | 5.53×10¹⁶ | 0.1192 | 0.0013 | 0.0182 | 0.0089 | 0.0008 | 0.0272 |
| −0.200 | 1.20×10¹⁷ | 0.2583 | 0.0028 | 0.0394 | 0.0193 | 0.0017 | 0.0589 |
| −0.180 | 2.60×10¹⁷ | 0.5597 | 0.0060 | 0.0854 | 0.0418 | 0.0037 | 0.1277 |
| −0.160 | 5.63×10¹⁷ | 1.2125 | 0.0130 | 0.1848 | 0.0906 | 0.0080 | 0.2767 |
| −0.140 | 1.22×10¹⁸ | 2.6252 | 0.0282 | 0.3999 | 0.1962 | 0.0172 | 0.5989 |
| −0.120 | 2.63×10¹⁸ | 5.6760 | 0.0608 | 0.8634 | 0.4243 | 0.0372 | 1.2943 |
| −0.100 | 5.68×10¹⁸ | 12.2365 | 0.1306 | 1.8553 | 0.9150 | 0.0796 | 2.7872 |
| −0.080 | 1.22×10¹⁹ | 26.2160 | 0.2774 | 3.9472 | 1.9614 | 0.1680 | 5.9574 |
| −0.060 | 2.58×10¹⁹ | 55.4434 | 0.5761 | 8.2260 | 4.1529 | 0.3444 | 12.5383 |
| −0.040 | 5.34×10¹⁹ | 114.2660 | 1.1432 | 16.4518 | 8.5809 | 0.6647 | 25.5925 |

Between those rows, the 1.0×10¹⁷ holes per cm³ of a net doping of 10¹⁷ have this σ/τ, in the same unit:

```
    0.215515     0.002317     0.032872
    0.002317     0.016108     0.001419
    0.032872     0.001419     0.049188
```

Dividing by ne²/mₑ = 0.2818, also in that unit, gives 1/m in 1/mₑ:

```
    0.76480     0.00822     0.11665
    0.00822     0.05716     0.00503
    0.11665     0.00503     0.17455
```

Its principal masses are 1.3 along (0.98, 0.01, 0.19), 6.6 along [0 1 2] and 18 along [0 1 0]. The conductivity mass of grains side by side is their harmonic mean, 3.01 mₑ. The Fermi level lies 0.205 eV from the edge, inside the gap, where one parabolic band of free electrons would hold 9.14×10¹⁵ per cm³. The density-of-states mass is therefore (1.00×10¹⁷/9.14×10¹⁵)^(2/3) = 4.93 mₑ.

With four different tenths of the k-points left out of the fit, though never the two at the edges, the conductivity mass is 2.984, 3.026, 3.035 and 3.013. Its largest change, 0.027 mₑ, is taken as the error from the sampling.

For electrons at 300 K, BoltzTraP2 returned these densities and conductivities, with σ/τ in 10¹⁶ S/(m s):

| Fermi level into the band (eV) | Electrons per cm³ | xx | xy | xz | yy | yz | zz |
| --- | --- | --- | --- | --- | --- | --- | --- |
| −0.180 | 1.31×10¹⁶ | 0.0748 | −0.0011 | −0.0037 | 0.0761 | −0.0010 | 0.0218 |
| −0.160 | 2.83×10¹⁶ | 0.1622 | −0.0025 | −0.0081 | 0.1649 | −0.0021 | 0.0473 |
| −0.140 | 6.14×10¹⁶ | 0.3513 | −0.0054 | −0.0175 | 0.3572 | −0.0045 | 0.1025 |
| −0.120 | 1.33×10¹⁷ | 0.7601 | −0.0117 | −0.0379 | 0.7729 | −0.0097 | 0.2216 |
| −0.100 | 2.87×10¹⁷ | 1.6418 | −0.0252 | −0.0817 | 1.6692 | −0.0210 | 0.4780 |
| −0.080 | 6.17×10¹⁷ | 3.5314 | −0.0541 | −0.1753 | 3.5901 | −0.0451 | 1.0252 |
| −0.060 | 1.32×10¹⁸ | 7.5315 | −0.1151 | −0.3723 | 7.6548 | −0.0959 | 2.1735 |
| −0.040 | 2.76×10¹⁸ | 15.7909 | −0.2403 | −0.7733 | 16.0412 | −0.1999 | 4.5010 |
| −0.020 | 5.62×10¹⁸ | 32.0859 | −0.4853 | −1.5424 | 32.5579 | −0.4007 | 8.9224 |
| 0.000 | 1.09×10¹⁹ | 61.9852 | −0.9314 | −2.8792 | 62.7418 | −0.7514 | 16.4565 |
| +0.020 | 1.97×10¹⁹ | 111.9110 | −1.6793 | −4.9039 | 112.6900 | −1.2795 | 27.4415 |
| +0.040 | 3.30×10¹⁹ | 187.5990 | −2.8476 | −7.5075 | 187.0360 | −1.9445 | 40.6560 |
| +0.060 | 5.17×10¹⁹ | 293.4330 | −4.5764 | −10.2987 | 287.7320 | −2.6532 | 53.4239 |
| +0.080 | 7.62×10¹⁹ | 432.1880 | −7.0090 | −12.6904 | 413.8400 | −3.3311 | 62.9008 |

Between those rows, the 1.0×10¹⁷ electrons per cm³ of a net doping of 10¹⁷ have this σ/τ, in the same unit:

```
    0.5721    -0.0088    -0.0285
   -0.0088     0.5817    -0.0073
   -0.0285    -0.0073     0.1668
```

Dividing by ne²/mₑ = 0.2818, also in that unit, gives 1/m in 1/mₑ:

```
    2.030    -0.031    -0.101
   -0.031     2.064    -0.026
   -0.101    -0.026     0.592
```

Its principal masses are 0.48 along [−1 1 0], 0.50 along [2 1 0] and 1.7 along [1 1 2]. The conductivity mass of grains side by side is their harmonic mean, 0.640 mₑ. The Fermi level lies 0.127 eV from the edge, inside the gap, where one parabolic band of free electrons would hold 1.81×10¹⁷ per cm³. The density-of-states mass is therefore (1.00×10¹⁷/1.81×10¹⁷)^(2/3) = 0.672 mₑ.

With four different tenths of the k-points left out of the fit, though never the two at the edges, the conductivity mass is 0.6405, 0.6403, 0.6412 and 0.6408. Its largest change, 0.0011 mₑ, is taken as the error from the sampling. BoltzTraP2's four fits and sums, for both carriers, took 13 s on 4 CPUs (AMD EPYC).

Hotter carriers reach further from the edge, where a band is no longer a parabola and other valleys begin:

| Carriers | T (K) | Lightest | Middle | Heaviest | Conductivity mass | Density-of-states mass |
| --- | --- | --- | --- | --- | --- | --- |
| holes | 300 | 1.27 | 6.56 | 17.6 | 3.01 | 4.93 |
| holes | 600 | 1.47 | 7.72 | 15.9 | 3.43 | 4.08 |
| holes | 900 | 1.66 | 9.11 | 15.5 | 3.87 | 3.62 |
| electrons | 300 | 0.480 | 0.495 | 1.71 | 0.640 | 0.672 |
| electrons | 600 | 0.498 | 0.550 | 3.28 | 0.726 | 0.748 |
| electrons | 900 | 0.515 | 0.645 | 5.06 | 0.813 | 0.787 |

### The undoped crystal

A band holds carriers as N = 2(m kT/2πħ²)^(3/2) levels at its edge would, with m the density-of-states mass above. Heat then excites nᵢ = √(N_c N_v) exp(−E_g/2kT) of each kind. The gap is 1.691 + 1.498 = 3.189 eV, with the correction from the dielectric-dependent hybrid of r²SCAN, and is kept at its value for atoms at rest. Hybrids differ in how much exact exchange they mix in, and so in the gap. In the calculation of this polymorph's optics, HSE06 widens it by 2.305 − 1.684 = 0.621 eV. That would multiply nᵢ at 300 K by exp((1.498 − 0.621) eV/2kT), which is about 2.3×10⁷, and shows how uncertain nᵢ is.

| T (K) | N_c (per cm³) | N_v (per cm³) | E_g/2kT | nᵢ (per cm³) | Fermi level above the valence top (eV) |
| --- | --- | --- | --- | --- | --- |
| 300 | 1.38×10¹⁹ | 2.74×10²⁰ | 61.68 | 1.01×10⁻⁷ | 1.633 |
| 600 | 4.59×10¹⁹ | 5.86×10²⁰ | 30.84 | 6.63×10⁶ | 1.660 |
| 900 | 9.10×10¹⁹ | 8.97×10²⁰ | 20.56 | 3.37×10¹¹ | 1.683 |

### The Hall effect

With one kind of carrier alone, a Hall measurement gives n/r in place of the carriers' density n. With one time between collisions, the factor r is 1 for a single parabolic band, and departs from it where bands are warped or where light and heavy carriers conduct together. The sums were taken on a mesh of 75×55×45. For each carrier, S is the sum of v²(−∂f/∂E) along an axis, in 1/mₑ, and A is that of the slopes times the band's curvature in the plane of two axes, in 1/mₑ². For a field along axis 3, r₃ = A₁₂/(S₁S₂), and likewise for the others. None is given where the carriers would have to move along an axis with a mass over 3, since they would hop. A time that changes with energy would raise r. The fit and these sums took 9 s on 16 CPUs (AMD EPYC).

For electrons, axes 1, 2 and 3 lie along [1 −1 0], [2 1 0] and [−1 −1 −2].

| T (K) | Per cm³ | S₁ | S₂ | S₃ | A₂₃ | A₁₃ | A₁₂ | r₁ | r₂ | r₃ |
| --- | --- | --- | --- | --- | --- | --- | --- | --- | --- | --- |
| 300 | 10¹⁷ | 2.082 | 2.019 | 0.5842 | 1.194 | 1.263 | 4.200 | 1.01 | 1.04 | 1.00 |
| 300 | 10¹⁹ | 2.069 | 2.009 | 0.5349 | 1.090 | 1.159 | 4.151 | 1.01 | 1.05 | 1.00 |
| 300 | 10²⁰ | 1.948 | 1.944 | 0.2398 | 0.4815 | 0.5429 | 3.774 | 1.04 | 1.16 | 1.00 |
| 600 | 10¹⁷ | 1.904 | 1.921 | 0.3069 | 0.6085 | 0.6518 | 3.670 | 1.04 | 1.12 | 1.01 |
| 600 | 10¹⁹ | 1.893 | 1.914 | 0.2895 | 0.5718 | 0.6135 | 3.636 | 1.04 | 1.12 | 1.01 |
| 600 | 10²⁰ | 1.792 | 1.861 | 0.1811 | 0.3397 | 0.3626 | 3.349 | 1.03 | 1.12 | 1.01 |
| 900 | 10¹⁷ | 1.691 | 1.798 | 0.2024 | 0.3706 | 0.3855 | 3.102 | 1.04 | 1.13 | 1.03 |
| 900 | 10¹⁹ | 1.681 | 1.792 | 0.1956 | 0.3556 | 0.3690 | 3.074 | 1.03 | 1.13 | 1.03 |
| 900 | 10²⁰ | 1.588 | 1.739 | 0.1499 | 0.2517 | 0.2517 | 2.827 | 1.00 | 1.07 | 1.04 |

### Limits

A mass's error bar is its largest change when a tenth of the k-points is left out of the fit. That covers the sampling alone, and not the functional or the model. Spin–orbit coupling is left out of S33, though heavy elements make up much of a band edge in the run that relaxed the cell, so that side's mass is uncertain. No Boltzmann mobility is given for holes. The holes' conductivity mass is over 3 electron masses, so they would go only about an atomic spacing between collisions, and band transport doesn't describe them. No Boltzmann mobility is given for electrons. It would need the static permittivity and the elastic constants of this cell from DFT. Whether the crystal can be doped is a question for its defects.

## Thermoelectric transport in K2TlAgHg2Sb6O18 (S33)

The bands are VASP's, in r²SCAN, with a Hubbard U where the polymorph has one.

The values are those of state S33, which stands for the polymorph. The bands, and any rates of scattering, are those of the calculation of the carriers.

### From the bands alone

The Seebeck coefficient S is the mean entropy that a carrier takes with it, over its charge. It depends on how the time between collisions changes with energy, and not on its size, so with few carriers, all of one kind, the bands nearly settle it. Rigid bands are filled to each doping. Two simple models show how much it hangs on the scattering: one time for all carriers, and a rate in proportion to the density of states, as sound waves give. σ/τ is the conductivity for each second of that one time. A mean S is tr(σS)/tr σ, in which each direction counts by its conductivity, so off-diagonal terms can put it outside the three entries shown. The second model's rate can turn the sign of S, which is that model's doing and no prediction. Where heat excites about as many carriers as the doping gives, electrons and holes cancel in S, which then hangs on the gap and on the ratio of their times.

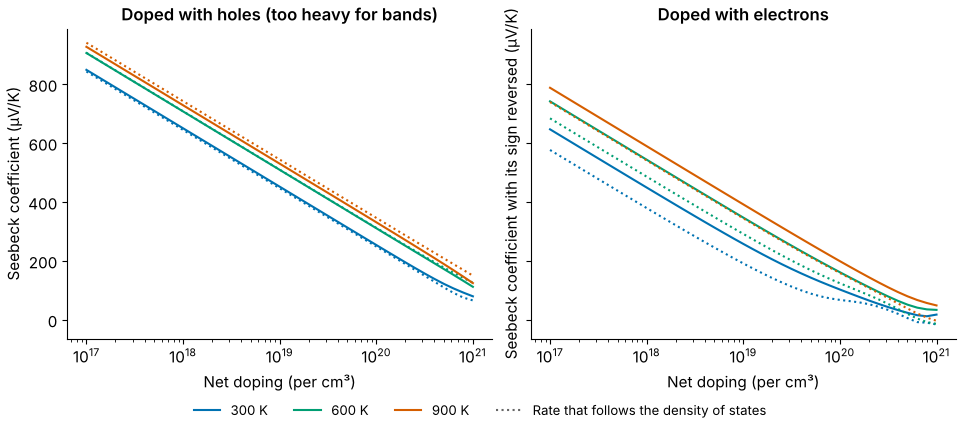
The Seebeck coefficient of K2TlAgHg2Sb6O18 (S33) from its bands alone, for grains side by side. Solid lines give every carrier the same time between collisions, and dotted ones a rate of scattering in proportion to the density of states. Where the carriers are too heavy for bands, the values are only formal.

With holes, which are too heavy for band transport, so that these are formal values, BoltzTraP2's sums give the following, with S in μV/K:

| T (K) | Net doping per cm³ | Fermi level into the band (eV) | S xx | S yy | S zz | Mean S | Mean S in the second model | σ/τ (S/(m s)) |
| --- | --- | --- | --- | --- | --- | --- | --- | --- |
| 300 | 10¹⁷ | −0.205 | +859 | +869 | +838 | +849 | +843 | 9.36×10¹⁴ |
| 300 | 3×10¹⁷ | −0.176 | +764 | +774 | +743 | +754 | +749 | 2.81×10¹⁵ |
| 300 | 10¹⁸ | −0.145 | +661 | +670 | +639 | +651 | +645 | 9.36×10¹⁵ |
| 300 | 3×10¹⁸ | −0.117 | +566 | +576 | +544 | +556 | +550 | 2.81×10¹⁶ |
| 300 | 10¹⁹ | −0.085 | +462 | +472 | +441 | +452 | +447 | 9.34×10¹⁶ |
| 300 | 3×10¹⁹ | −0.056 | +367 | +378 | +346 | +358 | +352 | 2.79×10¹⁷ |
| 300 | 10²⁰ | −0.022 | +262 | +276 | +243 | +254 | +249 | 9.19×10¹⁷ |
| 300 | 3×10²⁰ | +0.016 | +167 | +188 | +152 | +162 | +154 | 2.66×10¹⁸ |
| 300 | 10²¹ | +0.086 | +79 | +112 | +74 | +80 | +66 | 8.01×10¹⁸ |
| 600 | 10¹⁷ | −0.449 | +909 | +939 | +894 | +906 | +907 | 8.21×10¹⁴ |
| 600 | 3×10¹⁷ | −0.392 | +814 | +844 | +800 | +812 | +812 | 2.46×10¹⁵ |
| 600 | 10¹⁸ | −0.329 | +711 | +740 | +696 | +708 | +708 | 8.21×10¹⁵ |
| 600 | 3×10¹⁸ | −0.273 | +616 | +646 | +601 | +613 | +614 | 2.46×10¹⁶ |
| 600 | 10¹⁹ | −0.210 | +512 | +542 | +498 | +509 | +510 | 8.20×10¹⁶ |
| 600 | 3×10¹⁹ | −0.152 | +417 | +447 | +403 | +415 | +415 | 2.45×10¹⁷ |
| 600 | 10²⁰ | −0.087 | +313 | +343 | +299 | +311 | +312 | 8.11×10¹⁷ |
| 600 | 3×10²⁰ | −0.022 | +218 | +249 | +205 | +216 | +219 | 2.38×10¹⁸ |
| 600 | 10²¹ | +0.073 | +112 | +141 | +99 | +112 | +126 | 7.34×10¹⁸ |
| 900 | 10¹⁷ | −0.706 | +929 | +954 | +913 | +927 | +941 | 7.29×10¹⁴ |
| 900 | 3×10¹⁷ | −0.621 | +834 | +859 | +819 | +833 | +846 | 2.19×10¹⁵ |
| 900 | 10¹⁸ | −0.527 | +730 | +756 | +715 | +729 | +743 | 7.29×10¹⁵ |
| 900 | 3×10¹⁸ | −0.442 | +636 | +661 | +620 | +634 | +648 | 2.19×10¹⁶ |
| 900 | 10¹⁹ | −0.348 | +532 | +557 | +516 | +530 | +544 | 7.28×10¹⁶ |
| 900 | 3×10¹⁹ | −0.262 | +437 | +462 | +421 | +436 | +450 | 2.18×10¹⁷ |
| 900 | 10²⁰ | −0.166 | +333 | +358 | +317 | +331 | +346 | 7.21×10¹⁷ |
| 900 | 3×10²⁰ | −0.072 | +236 | +261 | +220 | +235 | +252 | 2.12×10¹⁸ |
| 900 | 10²¹ | +0.054 | +125 | +147 | +107 | +125 | +150 | 6.48×10¹⁸ |

With four different tenths of the k-points left out of the fit, the mean S at 300 K and 10¹⁹ holes per cm³ is +450.9, +452.4, +452.2 and +451.8.

With electrons, BoltzTraP2's sums give the following, with S in μV/K:

| T (K) | Net doping per cm³ | Fermi level into the band (eV) | S xx | S yy | S zz | Mean S | Mean S in the second model | σ/τ (S/(m s)) |
| --- | --- | --- | --- | --- | --- | --- | --- | --- |
| 300 | 10¹⁷ | −0.127 | −658 | −651 | −596 | −647 | −577 | 4.40×10¹⁵ |
| 300 | 3×10¹⁷ | −0.099 | −564 | −557 | −501 | −552 | −482 | 1.32×10¹⁶ |
| 300 | 10¹⁸ | −0.067 | −460 | −453 | −398 | −449 | −380 | 4.40×10¹⁶ |
| 300 | 3×10¹⁸ | −0.038 | −367 | −360 | −304 | −356 | −287 | 1.31×10¹⁷ |
| 300 | 10¹⁹ | −0.003 | −270 | −261 | −202 | −258 | −191 | 4.33×10¹⁷ |
| 300 | 3×10¹⁹ | +0.036 | −189 | −178 | −112 | −176 | −116 | 1.26×10¹⁸ |
| 300 | 10²⁰ | +0.096 | −114 | −101 | −22 | −103 | −67 | 3.88×10¹⁸ |
| 300 | 3×10²⁰ | +0.196 | −53 | −37 | −25 | −45 | −36 | 1.03×10¹⁹ |
| 300 | 10²¹ | +0.426 | −21 | +9 | −91 | −18 | +16 | 2.02×10¹⁹ |
| 600 | 10¹⁷ | −0.317 | −759 | −737 | −667 | −742 | −684 | 3.88×10¹⁵ |
| 600 | 3×10¹⁷ | −0.260 | −664 | −642 | −573 | −647 | −590 | 1.16×10¹⁶ |
| 600 | 10¹⁸ | −0.198 | −560 | −539 | −469 | −544 | −486 | 3.88×10¹⁶ |
| 600 | 3×10¹⁸ | −0.140 | −466 | −444 | −375 | −450 | −392 | 1.16×10¹⁷ |
| 600 | 10¹⁹ | −0.075 | −364 | −341 | −272 | −347 | −292 | 3.85×10¹⁷ |
| 600 | 3×10¹⁹ | −0.012 | −272 | −249 | −180 | −256 | −205 | 1.14×10¹⁸ |
| 600 | 10²⁰ | +0.072 | −177 | −151 | −90 | −161 | −124 | 3.60×10¹⁸ |
| 600 | 3×10²⁰ | +0.187 | −97 | −63 | −67 | −82 | −57 | 9.61×10¹⁸ |
| 600 | 10²¹ | +0.413 | −42 | +13 | −119 | −34 | +14 | 2.04×10¹⁹ |
| 900 | 10¹⁷ | −0.528 | −807 | −772 | −732 | −788 | −740 | 3.47×10¹⁵ |
| 900 | 3×10¹⁷ | −0.443 | −712 | −677 | −638 | −693 | −645 | 1.04×10¹⁶ |
| 900 | 10¹⁸ | −0.350 | −609 | −574 | −534 | −590 | −541 | 3.47×10¹⁶ |
| 900 | 3×10¹⁸ | −0.264 | −514 | −479 | −440 | −495 | −447 | 1.04×10¹⁷ |
| 900 | 10¹⁹ | −0.169 | −411 | −376 | −338 | −392 | −345 | 3.45×10¹⁷ |
| 900 | 3×10¹⁹ | −0.078 | −317 | −281 | −247 | −299 | −253 | 1.02×10¹⁸ |
| 900 | 10²⁰ | +0.033 | −217 | −178 | −162 | −199 | −159 | 3.27×10¹⁸ |
| 900 | 3×10²⁰ | +0.166 | −132 | −84 | −131 | −114 | −77 | 8.75×10¹⁸ |
| 900 | 10²¹ | +0.397 | −59 | +3 | −129 | −49 | +4 | 1.97×10¹⁹ |

With four different tenths of the k-points left out of the fit, the mean S at 300 K and 10¹⁹ electrons per cm³ is −257.7, −257.8, −258.6 and −257.8.

### Limits

The error bar on a Seebeck coefficient from the bands alone is its largest change when a tenth of the k-points is left out of the fit. That covers the sampling alone, and not the functional or the model. Spin–orbit coupling is left out of S33, though heavy elements make up much of a band edge in the run that relaxed the cell, so that side's mass is uncertain. No power factor is given for holes. The holes' conductivity mass is over 3 electron masses, so they would go only about an atomic spacing between collisions, and band transport doesn't describe them. No power factor is given for electrons. It would need the static permittivity and the elastic constants of this cell from DFT. The holes are so heavy that they may hop, and the Seebeck coefficient of a band then doesn't apply. The bands are taken as rigid, and as they are at 0 K. Whether the crystal can be doped so far, or survives these temperatures, isn't decided here.
